# Simulated properties of Ba2AuF7, polymorph S7

The nominal charges in Ba2AuF7 are Ba +2, Au +3 and F -1. A structure search gave the polymorphs and their orderings their names. “The learned potential” is the interatomic potential of that search. Our DFT code, like VASP, is a plane-wave DFT code. These logs supplement a report on the compound, whose other calculations supply the inputs that aren't derived here.

S7, an ordered state, as relaxed in r²SCAN+rVV10 with no U, in fractional coordinates:
P-1; a 8.691, b 8.754, c 10.465, α 101.1, β 100.3, γ 118.1
Ba 2i 0.481 0.659 0.666
Ba 2i 0.988 0.675 0.656
Ba 2i 0.015 0.837 0.331
Ba 2i 0.538 0.854 0.350
Au 1d 0.500 0.000 0.000
Au 1c 0.000 0.500 0.000
Au 1e 0.500 0.500 0.000
Au 1a 0.000 0.000 0.000
F 2i 0.135 0.476 0.621
F 2i 0.625 0.466 0.602
F 2i 0.356 0.830 0.817
F 2i 0.851 0.902 0.810
F 2i 0.134 0.392 0.938
F 2i 0.624 0.725 0.957
F 2i 0.392 0.807 0.079
F 2i 0.898 0.148 0.049
F 2i 0.136 0.576 0.193
F 2i 0.612 0.609 0.197
F 2i 0.370 0.030 0.371
F 2i 0.827 0.982 0.277
F 2i 0.810 0.811 0.502
F 2i 0.763 0.212 0.480
Ba has 8 or 9 F at 2.52–3.04 Å (uncounted ones from 3.11); Au has 4 F at 1.93–1.95 Å.
By those neighbours, the Ba polyhedra share corners, edges and faces with one another and form sheets; no two Au share an anion. All the bonds between cations and anions together form a three-dimensional network.

A calculation below may use another cell or other axes, or relax the structure again.

## Magnetism of Ba2AuF7, polymorph S7

These runs look for the magnetic ground state. They fix a Hubbard U, try several fillings of the open shells, and go on to compare spin orders where there are any to compare.

Starting structure, polymorph S7, as r²SCAN+rVV10 relaxed it
atoms  volume (Å³ an atom)
40     16.377

Our DFT code, linear response in r²SCAN+U, polymorph S7, in a first state, with U in = Au 4.0 eV, cell repeated 1×1×1
Crystal: 40 atoms, lattice volume = 655.065 Å³
Au (atom 36 and its equivalents): n₀ = 8.8482, χ₀ = -0.1164 eV⁻¹, χ = -0.0837 eV⁻¹, U = 3.352 eV
Au (atom 37 and its equivalents): n₀ = 8.8528, χ₀ = -0.1178 eV⁻¹, χ = -0.0844 eV⁻¹, U = 3.362 eV
Au (atom 38 and its equivalents): n₀ = 8.8556, χ₀ = -0.1187 eV⁻¹, χ = -0.0846 eV⁻¹, U = 3.396 eV
Au (atom 39 and its equivalents): n₀ = 8.8540, χ₀ = -0.1174 eV⁻¹, χ = -0.0843 eV⁻¹, U = 3.349 eV

U by element, polymorph S7. The U used comes from the state before the last search, as the mean over that element's sites, and the last column is how far it moves when recalculated in that search's lowest state
element  U used (eV)  from             change (eV)
Au       3.36         linear response  no usable value

Occupation-matrix control in r²SCAN+U, polymorph S7, Au with 8 electrons: 12 of 12 starts converged, and the lowest 12 end within 1 meV an ion of each other
above lowest (eV an ion)  gap (eV)  moments (μB)
0.0000                    2.72      Au |m| 0.00 to 0.00

Our DFT code, U-ramping in r²SCAN+U, polymorph S7 (some columns)
ramp step   1: up U = 0.0000 eV  F+E_penalty+E_count = -123082.81439695 eV  (n_scf = 21, accepted)
ramp step   2: up U = 0.2500 eV  F+E_penalty+E_count = -123082.48975276 eV  (n_scf = 8, accepted)
ramp step   3: up U = 0.5000 eV  F+E_penalty+E_count = -123082.16645418 eV  (n_scf = 8, accepted)
ramp step   4: up U = 1.0000 eV  F+E_penalty+E_count = -123081.52376578 eV  (n_scf = 9, accepted)
ramp step   5: up U = 1.5000 eV  F+E_penalty+E_count = -123080.88608298 eV  (n_scf = 9, accepted)
ramp step   6: up U = 2.2500 eV  F+E_penalty+E_count = -123079.93842867 eV  (n_scf = 9, accepted)
ramp step   7: up U = 3.0000 eV  F+E_penalty+E_count = -123079.00075310 eV  (n_scf = 9, accepted)
ramp step   8: up U = 3.3600 eV  F+E_penalty+E_count = -123078.55400625 eV  (n_scf = 8, accepted)

The routes to the ground state at that U, polymorph S7. Each is named for its start, which the run is free to leave. The fillings tried have the nominal charge's count of electrons, or one within an electron of it. Where none of them beat the state that the search began with, an element's lowest filling is that state's
route                          E (eV)         gap (eV)  moments (μB)
lowest of all                  -123078.55401  2.718     Au -0.00,-0.00,-0.00,-0.00
each element's lowest filling  -123078.554    2.717     Au +0.00,+0.00,+0.00,+0.00
Our code's search              -123078.55401  2.718     Au +0.00,+0.00,+0.00,+0.00
U-ramping                      -123078.55401  2.718     Au -0.00,-0.00,-0.00,-0.00

### Limits

An order is the lowest only among the collinear ones that were tried, and on the one state of the open shells that they started from. Any temperature is for classical spins with fitted couplings. For an open f shell that isn't half filled, those leave out the shell's large anisotropy, and the temperature is no prediction.

## Thermal expansion and heat capacity of polymorph S7

The phonons here are calculated in the learned interatomic potential that was used for the structure search.

A harmonic crystal doesn't expand. A real one does because its frequencies change with strain, so that straining it can lower the phonons' free energy at the cost of some elastic energy. Two routes are taken. The first expands to first order about the static structure, which gives every direction. The second finds the least of the free energy over several volumes, which also gives the bulk modulus against temperature, but it keeps the static shape of the cell at each volume. Neither includes the change of frequency that the phonons' own amplitudes bring.

### Polymorph S7

The structure (P-1, 40 atoms) was taken from DFT and relaxed again in the learned potential, since phonons need a structure at rest in the forces that are used. Its volume went from 16.377 to 16.402 Å³ per atom, a change of 0.2%, and the furthest that an atom moved within the cell was 0.092 Å. The conventional cell is then a = 8.659, b = 8.749 and c = 10.512 Å, with α = 101.0°, β = 100.4° and γ = 117.9°.

The force constants come from moving each of the 40 atoms of the primitive cell by ±0.02 Å along three axes, in a supercell of 360 atoms whose shortest repeat is 18.3 Å. On a mesh of 8×8×6 wave vectors, which avoids Γ, the frequencies reach 19.10 THz and average 6.90 THz. As interpolated, the lowest is imaginary, at 0.76i THz, and the 0.08% of the modes that are imaginary or under 0.1 THz are left out of every sum.

The softest interpolated modes were calculated again in supercells that hold their wave vectors, which are given in the conventional cell's reciprocal axes.

| q | Atoms in the supercell | Lowest mode as interpolated (THz) | Calculated directly (THz) |
| --- | --- | --- | --- |
| (0, 0, 1/2) | 80 | 0.81i | 0.73 |

The mesh's modes are spread as follows, per atom of the crystal. Each mode is divided among the elements by their shares of its kinetic energy.

| Frequency (THz) | All | F | Ba | Au |
| --- | --- | --- | --- | --- |
| 0.00 to 0.64 | 0.0103 | 0.0024 | 0.0046 | 0.0033 |
| 0.64 to 1.27 | 0.1085 | 0.0305 | 0.0342 | 0.0437 |
| 1.27 to 1.91 | 0.2202 | 0.0660 | 0.0785 | 0.0757 |
| 1.91 to 2.55 | 0.2596 | 0.0744 | 0.1125 | 0.0727 |
| 2.55 to 3.18 | 0.2008 | 0.0598 | 0.1164 | 0.0246 |
| 3.18 to 3.82 | 0.1576 | 0.0725 | 0.0786 | 0.0065 |
| 3.82 to 4.46 | 0.1587 | 0.0830 | 0.0732 | 0.0026 |
| 4.46 to 5.09 | 0.1366 | 0.1051 | 0.0304 | 0.0011 |
| 5.09 to 5.73 | 0.1815 | 0.1487 | 0.0318 | 0.0010 |
| 5.73 to 6.37 | 0.1181 | 0.1079 | 0.0093 | 0.0009 |
| 6.37 to 7.00 | 0.2112 | 0.2006 | 0.0064 | 0.0043 |
| 7.00 to 7.64 | 0.2523 | 0.2362 | 0.0052 | 0.0109 |
| 7.64 to 8.28 | 0.1729 | 0.1603 | 0.0038 | 0.0088 |
| 8.28 to 8.91 | 0.1865 | 0.1746 | 0.0047 | 0.0072 |
| 8.91 to 9.55 | 0.0820 | 0.0777 | 0.0029 | 0.0014 |
| 9.55 to 10.19 | 0.1096 | 0.1051 | 0.0039 | 0.0007 |
| 10.19 to 10.82 | 0.0311 | 0.0291 | 0.0019 | 0.0002 |
| 16.55 to 17.19 | 0.0908 | 0.0907 | 0.0000 | 0.0001 |
| 17.19 to 17.82 | 0.0900 | 0.0838 | 0.0000 | 0.0061 |
| 17.82 to 18.46 | 0.1586 | 0.1399 | 0.0001 | 0.0186 |
| 18.46 to 19.10 | 0.0607 | 0.0514 | 0.0001 | 0.0092 |

#### Heat capacity and entropy

With x = hν/kT, a mode adds k·x²eˣ/(eˣ − 1)² to the heat capacity, k[x/(eˣ − 1) − ln(1 − e⁻ˣ)] to the entropy, and hν/2 + kT ln(1 − e⁻ˣ) to the free energy. These are averaged over the mesh, and given per atom. The mean square frequency is 72.18 THz², which corresponds to a Debye temperature of (h/k)·√(5⟨ν²⟩/3) = 526 K.

| T (K) | Free energy (meV) | Energy (meV) | Entropy (k) | Cv (k) | Cv (J/(g K)) |
| --- | --- | --- | --- | --- | --- |
| 0 | 42.78 | 42.78 | 0.0000 | 0.0000 | 0.0000 |
| 30 | 42.63 | 43.14 | 0.2002 | 0.4071 | 0.0560 |
| 40 | 42.39 | 43.58 | 0.3453 | 0.6095 | 0.0838 |
| 50 | 42.03 | 44.19 | 0.5022 | 0.8027 | 0.1104 |
| 75 | 40.51 | 46.41 | 0.9130 | 1.2406 | 0.1706 |
| 100 | 38.10 | 49.47 | 1.3201 | 1.5909 | 0.2188 |
| 125 | 34.83 | 53.20 | 1.7050 | 1.8560 | 0.2552 |
| 150 | 30.77 | 57.42 | 2.0620 | 2.0572 | 0.2829 |
| 200 | 20.49 | 66.94 | 2.6951 | 2.3359 | 0.3212 |
| 250 | 7.68 | 77.41 | 3.2368 | 2.5136 | 0.3457 |
| 300 | −7.30 | 88.51 | 3.7063 | 2.6320 | 0.3619 |
| 350 | −24.18 | 100.04 | 4.1185 | 2.7136 | 0.3732 |
| 400 | −42.73 | 111.86 | 4.4848 | 2.7716 | 0.3812 |
| 450 | −62.77 | 123.90 | 4.8139 | 2.8141 | 0.3870 |
| 500 | −84.17 | 136.10 | 5.1121 | 2.8459 | 0.3914 |
| 600 | −130.53 | 160.82 | 5.6351 | 2.8894 | 0.3973 |
| 700 | −181.07 | 185.85 | 6.0827 | 2.9167 | 0.4011 |
| 800 | −235.21 | 211.07 | 6.4735 | 2.9350 | 0.4036 |
| 900 | −292.51 | 236.42 | 6.8199 | 2.9477 | 0.4054 |
| 1000 | −352.64 | 261.86 | 7.1310 | 2.9570 | 0.4066 |

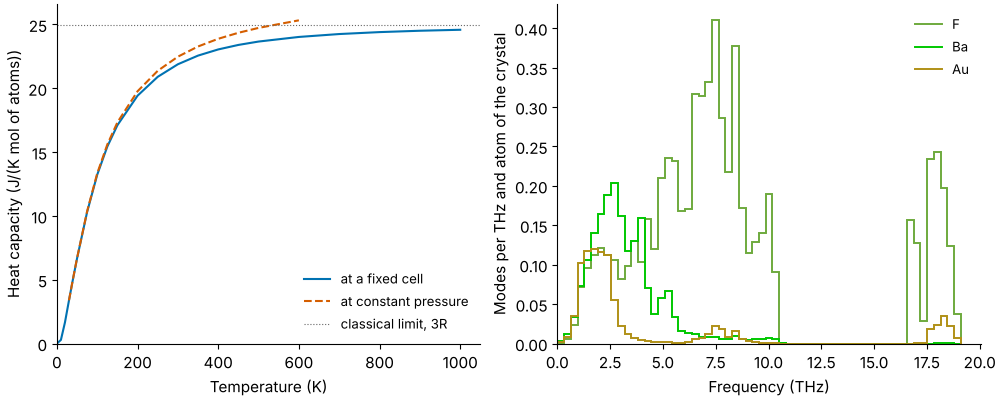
The lattice's heat capacity in S7 (left), and the density of the phonons from which it comes, divided among the elements by their shares of each mode's kinetic energy (right). The curve at constant pressure ends before the strain from warming passes 1.7% in the mean or 3% in one direction.

#### Stiffness

The cell was strained by ±0.6% in each of the six Voigt directions, with shears as engineering strains, and its atoms were relaxed each time. x, y and z are the Cartesian axes in which the conventional cell's unit vectors are a = (1.000, 0.000, 0.000), b = (−0.469, 0.883, 0.000), c = (−0.181, −0.312, 0.933). Stresses are in GPa, and positive in tension.

| Strain | xx | yy | zz | yz | xz | xy | Energy (meV/atom) | Largest shift (Å) |
| --- | --- | --- | --- | --- | --- | --- | --- | --- |
| +xx | 0.454 | 0.233 | 0.168 | 0.038 | 0.001 | −0.009 | 0.142 | 0.017 |
| −xx | −0.482 | −0.246 | −0.184 | −0.039 | −0.002 | 0.009 | 0.147 | 0.018 |
| +yy | 0.232 | 0.461 | 0.144 | −0.043 | 0.002 | 0.020 | 0.143 | 0.017 |
| −yy | −0.247 | −0.485 | −0.151 | 0.047 | −0.002 | −0.022 | 0.149 | 0.018 |
| +zz | 0.169 | 0.146 | 0.439 | 0.005 | 0.019 | −0.010 | 0.136 | 0.032 |
| −zz | −0.182 | −0.150 | −0.444 | −0.008 | −0.021 | 0.011 | 0.137 | 0.031 |
| +yz | 0.039 | −0.045 | 0.006 | 0.130 | −0.013 | −0.014 | 0.041 | 0.014 |
| −yz | −0.039 | 0.043 | −0.009 | −0.127 | 0.014 | 0.014 | 0.040 | 0.016 |
| +xz | −0.001 | 0.001 | 0.018 | −0.015 | 0.097 | 0.034 | 0.031 | 0.008 |
| −xz | −0.003 | −0.003 | −0.022 | 0.013 | −0.098 | −0.035 | 0.031 | 0.008 |
| +xy | −0.011 | 0.021 | −0.011 | −0.014 | 0.034 | 0.080 | 0.025 | 0.013 |
| −xy | 0.008 | −0.024 | 0.008 | 0.014 | −0.036 | −0.077 | 0.024 | 0.014 |

Each column of the stiffness is the difference between two such stresses over 0.012. So C₁₁ = (0.454 − (−0.482))/0.012 = 78.0 GPa. Making the matrix symmetric and giving it the relaxed structure's symmetry changes no entry by more than 0.1 GPa.

| C (GPa) | xx | yy | zz | yz | xz | xy |
| --- | --- | --- | --- | --- | --- | --- |
| xx | 78.0 | 39.9 | 29.3 | 6.5 | 0.2 | −1.5 |
| yy | 39.9 | 78.8 | 24.6 | −7.5 | 0.3 | 3.6 |
| zz | 29.3 | 24.6 | 73.6 | 1.2 | 3.3 | −1.7 |
| yz | 6.5 | −7.5 | 1.2 | 21.4 | −2.3 | −2.3 |
| xz | 0.2 | 0.3 | 3.3 | −2.3 | 16.3 | 5.8 |
| xy | −1.5 | 3.6 | −1.7 | −2.3 | 5.8 | 13.1 |

Its least eigenvalue is 8.1 GPa, so it resists every strain. Its inverse is the compliance S, and one over the sum of S's upper left nine entries is the static bulk modulus under even pressure, 45.8 GPa.

#### Grüneisen parameters

The force constants were calculated again in each of the twelve strained cells. A mode with eigenvector e and angular frequency ω then has γᵢ = −⟨e|∂D/∂εᵢ|e⟩/(2ω²) = −∂ln ω/∂εᵢ, where D is the dynamical matrix, and its volume parameter is the mean of γ along x, y and z. The optical modes at Γ are these. Modes within 0.005 THz share their mean. No separate long-range electric term is added to the phonons, so the splitting of longitudinal from transverse optical modes is missing at Γ and rough near it.

| Mode | THz | Mostly | γ xx | γ yy | γ zz | γ volume |
| --- | --- | --- | --- | --- | --- | --- |
| 4 | 1.14 | Au 50% | 2.89 | 3.32 | 3.35 | 3.19 |
| 5 | 1.28 | Au 66% | 1.50 | 3.75 | 2.36 | 2.54 |
| 6 | 1.40 | Au 55% | 2.98 | 1.69 | 4.80 | 3.16 |
| 7 | 1.45 | Ba 60% | 0.27 | 1.78 | −0.49 | 0.52 |
| 8 | 1.51 | Au 52% | 0.79 | 2.79 | 1.86 | 1.81 |
| 9 | 1.54 | F 55% | 0.67 | −0.06 | −0.13 | 0.16 |
| 10 | 1.67 | Ba 43% | 1.52 | 1.32 | 0.92 | 1.25 |
| 11 | 1.71 | Ba 55% | 1.36 | 2.33 | 0.95 | 1.54 |
| 12 | 1.76 | F 53% | 2.79 | 2.70 | 0.89 | 2.12 |
| 13 | 1.84 | Ba 45% | 2.58 | 2.19 | 1.82 | 2.20 |
| 14 | 1.89 | Ba 68% | 2.71 | 0.79 | 3.62 | 2.37 |
| 15 | 1.97 | Au 52% | 1.55 | 2.28 | 1.88 | 1.90 |
| 16 | 2.01 | Ba 73% | 0.87 | 0.56 | 0.84 | 0.76 |
| 17 | 2.02 | Au 47% | 2.27 | 1.75 | 2.63 | 2.22 |
| 18 | 2.08 | F 55% | 1.44 | 1.76 | 2.74 | 1.98 |
| 19 | 2.15 | Au 62% | 3.79 | 1.48 | 3.87 | 3.05 |
| 20 | 2.19 | F 72% | 1.47 | 2.09 | 1.35 | 1.64 |
| 21 | 2.22 | Au 60% | 2.99 | 1.80 | 2.59 | 2.46 |
| 22 | 2.29 | Au 74% | 3.08 | 2.05 | 1.54 | 2.22 |
| 23 | 2.35 | Ba 71% | 1.32 | 0.49 | 1.60 | 1.14 |
| 24 | 2.49 | Au 63% | 2.40 | 2.75 | 3.05 | 2.73 |
| 25 | 2.50 | Ba 71% | 0.42 | 0.60 | 0.92 | 0.65 |
| 26 | 2.58 | Ba 61% | 2.40 | 0.47 | 1.85 | 1.57 |
| 27 | 2.68 | Ba 53% | 2.45 | 1.52 | 2.03 | 2.00 |
| 28 | 2.72 | Ba 55% | 3.29 | 0.63 | 1.09 | 1.67 |
| 29 | 2.78 | Ba 50% | 1.62 | 1.06 | 1.73 | 1.47 |
| 30 | 2.80 | Ba 72% | 1.57 | 0.77 | 1.06 | 1.13 |
| 31 | 2.97 | Ba 77% | 1.11 | 1.08 | 0.91 | 1.04 |
| 32 | 3.02 | Ba 55% | 1.92 | 0.78 | 2.15 | 1.62 |
| 33 | 3.12 | F 55% | 1.54 | 1.15 | 1.32 | 1.34 |
| 34 | 3.23 | F 52% | 1.94 | 0.95 | 1.68 | 1.52 |
| 35 | 3.30 | F 54% | 1.56 | 0.96 | 1.69 | 1.40 |
| 36 | 3.52 | Ba 51% | 2.26 | 0.63 | 1.66 | 1.51 |
| 37 | 3.76 | F 91% | 1.60 | 2.29 | 3.95 | 2.61 |
| 38 | 3.84 | Ba 55% | 1.61 | 1.95 | 1.02 | 1.52 |
| 39 | 3.93 | Ba 58% | 2.07 | 1.23 | 1.12 | 1.47 |
| 40 | 3.96 | F 52% | 2.27 | 1.60 | 1.46 | 1.78 |
| 41 | 4.13 | F 60% | 2.21 | 1.92 | 1.68 | 1.94 |
| 42 | 4.21 | Ba 57% | 1.80 | 1.14 | 0.99 | 1.31 |
| 43 | 4.33 | F 72% | 1.53 | 2.66 | 1.02 | 1.74 |
| 44 | 4.33 | Ba 57% | 0.76 | 1.28 | 0.39 | 0.81 |
| 45 | 4.46 | F 95% | 1.54 | 1.15 | 2.14 | 1.61 |
| 46 | 4.50 | F 59% | 1.03 | 2.94 | 1.15 | 1.71 |
| 47 | 4.89 | F 86% | 1.63 | 1.73 | 1.87 | 1.74 |
| 48 | 4.99 | F 83% | 0.81 | 0.91 | 1.57 | 1.10 |
| 49 | 5.10 | F 92% | 1.98 | 1.36 | 1.94 | 1.76 |
| 50 | 5.17 | F 84% | 1.50 | 1.59 | 1.40 | 1.50 |
| 51 | 5.18 | Ba 50% | 1.39 | 1.10 | 1.15 | 1.21 |
| 52 | 5.32 | F 65% | 1.55 | 1.26 | 0.66 | 1.15 |
| 53 | 5.35 | F 88% | 1.86 | 2.28 | 1.28 | 1.81 |
| 54 | 5.42 | F 79% | 1.31 | 0.55 | 1.57 | 1.14 |
| 55 | 5.48 | F 82% | 0.49 | 0.09 | 0.59 | 0.39 |
| 56 | 5.53 | F 90% | 0.96 | 1.02 | 1.52 | 1.17 |
| 57 | 5.57 | F 83% | 0.76 | 0.15 | 1.09 | 0.67 |
| 58 | 5.65 | F 77% | 0.52 | 1.39 | 1.05 | 0.99 |
| 59 | 5.80 | F 90% | 1.71 | 1.05 | 0.88 | 1.21 |
| 60 | 5.98 | F 83% | 2.37 | 0.70 | 1.38 | 1.48 |
| 61 | 6.08 | F 88% | 1.55 | 2.68 | −0.19 | 1.35 |
| 62 | 6.27 | F 93% | 0.32 | 0.52 | 0.17 | 0.34 |
| 63 | 6.29 | F 85% | 1.70 | 0.61 | 0.95 | 1.09 |
| 64 | 6.40 | F 92% | 0.81 | 0.54 | 1.71 | 1.02 |
| 65 | 6.42 | F 93% | 0.30 | −0.17 | 1.04 | 0.39 |
| 66 | 6.56 | F 91% | 0.59 | 0.80 | 0.40 | 0.60 |
| 67 | 6.62 | F 95% | 1.51 | 1.32 | 0.89 | 1.24 |
| 68 | 6.81 | F 95% | 2.52 | 3.46 | 0.89 | 2.29 |
| 69 | 6.85 | F 96% | 0.81 | 0.83 | 1.29 | 0.98 |
| 70 | 6.97 | F 94% | 0.76 | 0.92 | 1.04 | 0.90 |
| 71 | 7.01 | F 97% | 0.83 | 0.51 | 0.82 | 0.72 |
| 72 | 7.09 | F 98% | 0.57 | 0.52 | 0.71 | 0.60 |
| 73 | 7.19 | F 90% | 1.07 | 1.68 | 0.73 | 1.16 |
| 74 | 7.27 | F 96% | 0.63 | 0.45 | 0.51 | 0.53 |
| 75 | 7.28 | F 90% | 0.32 | 0.50 | 0.44 | 0.42 |
| 76 | 7.32 | F 91% | 0.69 | 1.15 | 0.51 | 0.78 |
| 77 | 7.40 | F 91% | 0.83 | 1.14 | 1.05 | 1.01 |
| 78 | 7.47 | F 90% | 0.55 | 0.94 | 0.78 | 0.76 |
| 79 | 7.51 | F 97% | 0.90 | 0.45 | 0.62 | 0.66 |
| 80 | 7.55 | F 89% | 0.67 | 0.79 | 0.69 | 0.72 |
| 81 | 7.63 | F 90% | 0.61 | 0.70 | 0.81 | 0.71 |
| 82 | 7.66 | F 98% | 1.71 | 1.75 | 0.60 | 1.35 |
| 83 | 7.72 | F 90% | 0.87 | 1.02 | 0.85 | 0.91 |
| 84 | 7.79 | F 91% | 1.08 | 1.06 | 0.98 | 1.04 |
| 85 | 7.85 | F 96% | 2.06 | 2.11 | 1.18 | 1.79 |
| 86 | 7.96 | F 97% | 0.99 | 1.53 | 0.81 | 1.11 |
| 87 | 7.98 | F 89% | 0.95 | 1.15 | 0.80 | 0.97 |
| 88 | 8.16 | F 93% | 0.99 | 0.56 | 0.36 | 0.64 |
| 89 | 8.29 | F 94% | 0.73 | 0.62 | 0.81 | 0.72 |
| 90 | 8.32 | F 93% | 1.15 | 1.67 | 0.80 | 1.21 |
| 91 | 8.41 | F 95% | 2.29 | 1.63 | 0.76 | 1.56 |
| 92 | 8.47 | F 91% | 0.87 | 0.82 | 0.75 | 0.82 |
| 93 | 8.49 | F 95% | 1.73 | 2.73 | 0.77 | 1.74 |
| 94 | 8.58 | F 93% | 0.84 | 0.31 | 0.37 | 0.50 |
| 95 | 8.74 | F 94% | 1.42 | 1.73 | 0.94 | 1.36 |
| 96 | 8.74 | F 96% | 1.42 | 1.73 | 0.94 | 1.36 |
| 97 | 8.93 | F 95% | 1.25 | 1.49 | 0.61 | 1.12 |
| 98 | 9.33 | F 96% | 1.25 | 1.82 | 0.62 | 1.23 |
| 99 | 9.34 | F 98% | 1.25 | 1.82 | 0.62 | 1.23 |
| 100 | 9.63 | F 98% | 1.22 | 1.56 | 0.63 | 1.14 |
| 101 | 9.85 | F 97% | 1.35 | 1.30 | 0.76 | 1.14 |
| 102 | 10.00 | F 99% | 1.33 | 1.81 | 0.59 | 1.24 |
| 103 | 10.01 | F 98% | 1.06 | 1.58 | 0.54 | 1.06 |
| 104 | 10.23 | F 97% | 0.87 | 1.51 | 0.43 | 0.94 |
| 105 | 16.60 | F 100% | −0.01 | 0.10 | 0.65 | 0.25 |
| 106 | 16.71 | F 100% | 0.01 | 0.17 | 0.52 | 0.24 |
| 107 | 17.03 | F 100% | 0.42 | 0.01 | 0.44 | 0.29 |
| 108 | 17.19 | F 100% | 0.19 | 0.12 | 0.42 | 0.24 |
| 109 | 17.64 | F 83% | 0.04 | 0.04 | 0.73 | 0.27 |
| 110 | 17.72 | F 100% | 0.12 | 0.24 | 0.30 | 0.22 |
| 111 | 17.80 | F 83% | −0.01 | 0.27 | 0.67 | 0.31 |
| 112 | 17.88 | F 100% | 0.44 | 0.09 | 0.30 | 0.28 |
| 113 | 17.95 | F 83% | 0.17 | 0.23 | 0.28 | 0.23 |
| 114 | 17.95 | F 100% | 0.52 | 0.04 | 0.29 | 0.28 |
| 115 | 18.15 | F 83% | 0.31 | 0.08 | 0.59 | 0.33 |
| 116 | 18.18 | F 100% | 0.33 | 0.10 | 0.66 | 0.36 |
| 117 | 18.19 | F 83% | 0.15 | 0.16 | 0.15 | 0.15 |
| 118 | 18.24 | F 83% | 0.33 | 0.07 | 0.25 | 0.21 |
| 119 | 18.33 | F 82% | 0.42 | −0.01 | 0.29 | 0.23 |
| 120 | 18.68 | F 83% | 0.27 | 0.14 | 0.77 | 0.39 |

Over the whole mesh, with the branches numbered by frequency at each wave vector:

| Branch | Range (THz) | Mean γ | Its standard deviation | Heat capacity at 300 K (k) | Mostly |
| --- | --- | --- | --- | --- | --- |
| 1 | 0.76i to 1.05 | 3.08 | 6.97 | 0.900 | Ba 43% |
| 2 | 0.26 to 1.11 | 1.75 | 0.82 | 0.998 | Au 40% |
| 3 | 0.37 to 1.17 | 2.14 | 0.83 | 0.998 | Au 41% |
| 4 | 0.92 to 1.28 | 2.03 | 0.72 | 0.997 | Au 41% |
| 5 | 1.10 to 1.34 | 1.91 | 0.63 | 0.997 | Au 42% |
| 6 | 1.22 to 1.46 | 1.88 | 0.54 | 0.996 | Au 39% |
| 7 | 1.29 to 1.51 | 1.84 | 0.57 | 0.996 | Au 36% |
| 8 | 1.36 to 1.60 | 1.87 | 0.43 | 0.995 | Au 36% |
| 9 | 1.47 to 1.68 | 1.91 | 0.46 | 0.995 | Ba 36% |
| 10 | 1.52 to 1.73 | 1.96 | 0.49 | 0.994 | Ba 37% |
| 11 | 1.61 to 1.81 | 1.88 | 0.48 | 0.994 | Ba 38% |
| 12 | 1.68 to 1.86 | 1.90 | 0.44 | 0.993 | Ba 37% |
| 13 | 1.74 to 1.94 | 1.89 | 0.41 | 0.993 | Ba 39% |
| 14 | 1.83 to 1.98 | 1.91 | 0.37 | 0.992 | Ba 37% |
| 15 | 1.90 to 2.07 | 1.88 | 0.38 | 0.992 | Ba 39% |
| 16 | 1.96 to 2.14 | 1.91 | 0.43 | 0.991 | Ba 39% |
| 17 | 2.00 to 2.19 | 1.87 | 0.37 | 0.991 | Ba 43% |
| 18 | 2.04 to 2.24 | 1.99 | 0.36 | 0.990 | Ba 43% |
| 19 | 2.12 to 2.30 | 1.99 | 0.38 | 0.990 | Ba 43% |
| 20 | 2.18 to 2.38 | 2.00 | 0.37 | 0.989 | Ba 41% |
| 21 | 2.22 to 2.45 | 1.97 | 0.38 | 0.988 | Ba 44% |
| 22 | 2.30 to 2.51 | 1.92 | 0.34 | 0.988 | Ba 48% |
| 23 | 2.33 to 2.55 | 1.76 | 0.35 | 0.987 | Ba 49% |
| 24 | 2.40 to 2.61 | 1.74 | 0.35 | 0.987 | Ba 49% |
| 25 | 2.48 to 2.72 | 1.68 | 0.30 | 0.986 | Ba 49% |
| 26 | 2.52 to 2.77 | 1.66 | 0.25 | 0.985 | Ba 57% |
| 27 | 2.61 to 2.84 | 1.57 | 0.26 | 0.984 | Ba 56% |
| 28 | 2.70 to 2.89 | 1.46 | 0.23 | 0.984 | Ba 57% |
| 29 | 2.75 to 3.02 | 1.47 | 0.27 | 0.983 | Ba 59% |
| 30 | 2.80 to 3.10 | 1.53 | 0.28 | 0.982 | Ba 59% |
| 31 | 2.87 to 3.19 | 1.38 | 0.34 | 0.981 | Ba 64% |
| 32 | 2.92 to 3.31 | 1.34 | 0.26 | 0.980 | Ba 62% |
| 33 | 3.00 to 3.38 | 1.41 | 0.24 | 0.978 | Ba 56% |
| 34 | 3.18 to 3.48 | 1.57 | 0.26 | 0.977 | Ba 51% |
| 35 | 3.29 to 3.53 | 1.64 | 0.35 | 0.975 | F 50% |
| 36 | 3.45 to 3.66 | 1.74 | 0.20 | 0.973 | Ba 56% |
| 37 | 3.56 to 3.78 | 1.84 | 0.42 | 0.972 | F 50% |
| 38 | 3.64 to 3.88 | 1.95 | 0.36 | 0.970 | F 55% |
| 39 | 3.71 to 3.95 | 1.66 | 0.32 | 0.969 | Ba 53% |
| 40 | 3.82 to 4.09 | 1.55 | 0.17 | 0.967 | Ba 61% |
| 41 | 3.89 to 4.22 | 1.60 | 0.21 | 0.966 | Ba 59% |
| 42 | 3.95 to 4.26 | 1.54 | 0.30 | 0.965 | Ba 54% |
| 43 | 4.06 to 4.34 | 1.44 | 0.30 | 0.963 | Ba 54% |
| 44 | 4.16 to 4.44 | 1.69 | 0.33 | 0.961 | F 77% |
| 45 | 4.32 to 4.58 | 1.67 | 0.30 | 0.959 | F 84% |
| 46 | 4.44 to 4.70 | 1.64 | 0.40 | 0.957 | F 78% |
| 47 | 4.54 to 4.88 | 1.12 | 0.41 | 0.954 | F 74% |
| 48 | 4.75 to 4.99 | 1.16 | 0.36 | 0.951 | F 83% |
| 49 | 4.80 to 5.08 | 1.04 | 0.28 | 0.949 | F 78% |
| 50 | 4.87 to 5.17 | 0.98 | 0.24 | 0.947 | F 71% |
| 51 | 5.00 to 5.29 | 1.03 | 0.37 | 0.946 | F 78% |
| 52 | 5.04 to 5.32 | 1.24 | 0.28 | 0.944 | F 76% |
| 53 | 5.09 to 5.36 | 1.10 | 0.30 | 0.943 | F 74% |
| 54 | 5.22 to 5.45 | 1.15 | 0.29 | 0.941 | F 83% |
| 55 | 5.36 to 5.55 | 0.92 | 0.19 | 0.939 | F 87% |
| 56 | 5.42 to 5.60 | 1.00 | 0.15 | 0.937 | F 87% |
| 57 | 5.52 to 5.69 | 0.99 | 0.15 | 0.935 | F 86% |
| 58 | 5.62 to 5.91 | 1.00 | 0.24 | 0.932 | F 89% |
| 59 | 5.73 to 6.03 | 1.38 | 0.25 | 0.929 | F 91% |
| 60 | 5.82 to 6.12 | 1.54 | 0.33 | 0.927 | F 91% |
| 61 | 6.02 to 6.30 | 1.46 | 0.37 | 0.923 | F 91% |
| 62 | 6.20 to 6.42 | 1.03 | 0.29 | 0.919 | F 93% |
| 63 | 6.26 to 6.51 | 1.06 | 0.29 | 0.917 | F 94% |
| 64 | 6.39 to 6.55 | 0.70 | 0.23 | 0.915 | F 95% |
| 65 | 6.42 to 6.60 | 0.76 | 0.24 | 0.914 | F 95% |
| 66 | 6.53 to 6.70 | 0.91 | 0.29 | 0.912 | F 94% |
| 67 | 6.58 to 6.79 | 1.03 | 0.27 | 0.910 | F 94% |
| 68 | 6.69 to 6.84 | 1.19 | 0.36 | 0.908 | F 95% |
| 69 | 6.78 to 6.91 | 1.11 | 0.19 | 0.906 | F 95% |
| 70 | 6.85 to 7.00 | 1.02 | 0.18 | 0.904 | F 96% |
| 71 | 6.92 to 7.06 | 0.99 | 0.15 | 0.902 | F 95% |
| 72 | 6.99 to 7.09 | 0.82 | 0.21 | 0.900 | F 96% |
| 73 | 7.03 to 7.23 | 0.81 | 0.22 | 0.898 | F 96% |
| 74 | 7.10 to 7.28 | 0.85 | 0.27 | 0.896 | F 94% |
| 75 | 7.19 to 7.35 | 0.66 | 0.28 | 0.894 | F 92% |
| 76 | 7.29 to 7.39 | 0.69 | 0.32 | 0.893 | F 92% |
| 77 | 7.33 to 7.51 | 0.74 | 0.28 | 0.891 | F 93% |
| 78 | 7.37 to 7.53 | 0.77 | 0.23 | 0.890 | F 93% |
| 79 | 7.43 to 7.58 | 0.88 | 0.20 | 0.888 | F 93% |
| 80 | 7.52 to 7.63 | 0.91 | 0.18 | 0.886 | F 93% |
| 81 | 7.57 to 7.69 | 0.99 | 0.20 | 0.885 | F 93% |
| 82 | 7.65 to 7.76 | 0.82 | 0.15 | 0.882 | F 90% |
| 83 | 7.71 to 7.85 | 0.97 | 0.18 | 0.880 | F 92% |
| 84 | 7.76 to 7.91 | 1.05 | 0.16 | 0.879 | F 92% |
| 85 | 7.85 to 8.03 | 1.01 | 0.17 | 0.876 | F 92% |
| 86 | 7.92 to 8.07 | 1.20 | 0.21 | 0.874 | F 94% |
| 87 | 7.99 to 8.21 | 1.13 | 0.15 | 0.871 | F 94% |
| 88 | 8.18 to 8.32 | 1.03 | 0.28 | 0.866 | F 94% |
| 89 | 8.27 to 8.40 | 0.93 | 0.23 | 0.865 | F 93% |
| 90 | 8.31 to 8.44 | 1.19 | 0.23 | 0.863 | F 94% |
| 91 | 8.39 to 8.53 | 1.20 | 0.17 | 0.861 | F 94% |
| 92 | 8.46 to 8.60 | 1.17 | 0.23 | 0.858 | F 94% |
| 93 | 8.51 to 8.63 | 0.91 | 0.26 | 0.857 | F 93% |
| 94 | 8.57 to 8.80 | 1.08 | 0.25 | 0.855 | F 94% |
| 95 | 8.64 to 9.02 | 1.22 | 0.12 | 0.851 | F 94% |
| 96 | 8.74 to 9.20 | 1.12 | 0.18 | 0.844 | F 94% |
| 97 | 8.95 to 9.41 | 1.19 | 0.15 | 0.837 | F 95% |
| 98 | 9.19 to 9.51 | 1.30 | 0.16 | 0.832 | F 95% |
| 99 | 9.30 to 9.80 | 1.29 | 0.06 | 0.825 | F 95% |
| 100 | 9.61 to 9.93 | 1.19 | 0.06 | 0.818 | F 96% |
| 101 | 9.74 to 10.02 | 1.15 | 0.06 | 0.815 | F 96% |
| 102 | 9.90 to 10.15 | 1.14 | 0.06 | 0.811 | F 96% |
| 103 | 9.99 to 10.26 | 1.04 | 0.06 | 0.807 | F 95% |
| 104 | 10.21 to 10.56 | 0.95 | 0.03 | 0.801 | F 93% |
| 105 | 16.59 to 16.65 | 0.25 | 0.00 | 0.572 | F 100% |
| 106 | 16.64 to 16.75 | 0.24 | 0.00 | 0.570 | F 100% |
| 107 | 16.99 to 17.05 | 0.30 | 0.00 | 0.558 | F 100% |
| 108 | 17.15 to 17.22 | 0.25 | 0.01 | 0.552 | F 100% |
| 109 | 17.59 to 17.66 | 0.19 | 0.03 | 0.536 | F 96% |
| 110 | 17.65 to 17.73 | 0.26 | 0.02 | 0.534 | F 86% |
| 111 | 17.72 to 17.83 | 0.24 | 0.03 | 0.531 | F 94% |
| 112 | 17.79 to 17.88 | 0.27 | 0.03 | 0.528 | F 94% |
| 113 | 17.84 to 18.03 | 0.30 | 0.03 | 0.526 | F 89% |
| 114 | 17.94 to 18.13 | 0.28 | 0.03 | 0.522 | F 92% |
| 115 | 18.07 to 18.26 | 0.29 | 0.05 | 0.518 | F 88% |
| 116 | 18.14 to 18.32 | 0.26 | 0.07 | 0.515 | F 85% |
| 117 | 18.20 to 18.51 | 0.26 | 0.05 | 0.511 | F 85% |
| 118 | 18.25 to 18.66 | 0.27 | 0.06 | 0.506 | F 85% |
| 119 | 18.34 to 18.74 | 0.28 | 0.06 | 0.503 | F 85% |
| 120 | 18.59 to 19.10 | 0.36 | 0.04 | 0.495 | F 84% |

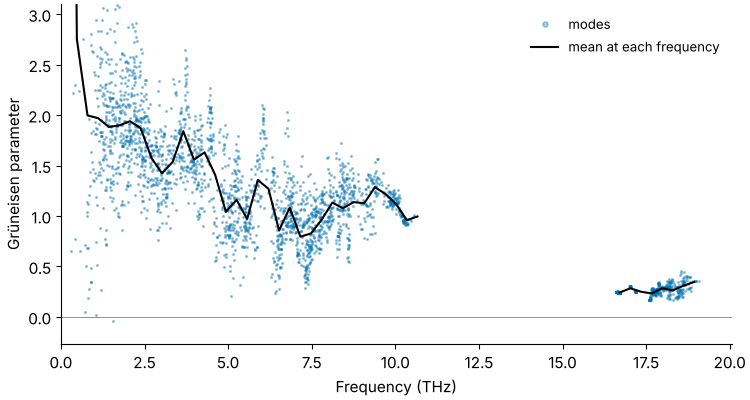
The volume Grüneisen parameters of 2,500 modes of S7 picked at random from the mesh, of which 11 lie outside the plot. A positive one softens as the crystal swells. Modes with a negative one hold 0.0% of the heat capacity at 300 K.

#### Expansion to first order

Warming at a fixed cell builds up a thermal pressure, positive in compression, whose slope with temperature is Σ c·γᵢ/V over the modes, where c is a mode's heat capacity. Letting the cell yield turns that into α = S·Σ c·γ/V. At 300 K, Cv = 2.6320 k per atom and V = 16.402 Å³ per atom, so Cv/V = 2.2155 MPa/K.

| Direction | γ, weighted by heat capacity | Thermal pressure's slope (MPa/K) | α (10⁻⁶/K) |
| --- | --- | --- | --- |
| xx | 1.400 | 3.102 | 22.99 |
| yy | 1.275 | 2.825 | 18.69 |
| zz | 1.221 | 2.706 | 19.70 |
| yz | −0.084 | −0.185 | −12.62 |
| xz | 0.083 | 0.185 | 19.85 |
| xy | −0.182 | −0.404 | −41.85 |

The first three add up to a volume coefficient of 61.4×10⁻⁶/K, and the shears are engineering strains. The tensor's principal values are −0.4, 15.0, 46.8×10⁻⁶/K. Zero-point motion alone swells the static cell by 0.78% in volume. The heat capacity at constant pressure adds T·V·α·C·α, which is 0.0714 k per atom at 300 K.

| T (K) | γ = αBV/Cv | α along a (10⁻⁶/K) | along b | along c | α volume | Volume over the static one (%) | Cp (J/(K mol of atoms)) |
| --- | --- | --- | --- | --- | --- | --- | --- |
| 30 | 1.858 | 5.38 | 10.60 | 3.21 | 13.90 | 0.800 | 3.388 |
| 40 | 1.776 | 7.92 | 14.48 | 4.98 | 19.90 | 0.817 | 5.078 |
| 50 | 1.703 | 10.08 | 17.82 | 6.59 | 25.13 | 0.840 | 6.693 |
| 75 | 1.563 | 14.15 | 24.21 | 9.86 | 35.64 | 0.916 | 10.370 |
| 100 | 1.477 | 16.90 | 28.45 | 12.13 | 43.20 | 1.015 | 13.333 |
| 125 | 1.422 | 18.75 | 31.25 | 13.69 | 48.52 | 1.130 | 15.595 |
| 150 | 1.383 | 20.03 | 33.11 | 14.79 | 52.29 | 1.257 | 17.328 |
| 200 | 1.328 | 21.60 | 35.26 | 16.23 | 57.03 | 1.531 | 19.769 |
| 250 | 1.293 | 22.46 | 36.35 | 17.10 | 59.73 | 1.824 | 21.370 |
| 300 | 1.269 | 22.99 | 36.96 | 17.66 | 61.39 | 2.127 | 22.477 |
| 350 | 1.252 | 23.32 | 37.33 | 18.05 | 62.47 | 2.436 | 23.276 |
| 400 | 1.241 | 23.55 | 37.58 | 18.32 | 63.22 | 2.751 | 23.878 |
| 450 | 1.232 | 23.72 | 37.74 | 18.52 | 63.75 | 3.068 | 24.350 |
| 500 | 1.226 | 23.84 | 37.86 | 18.67 | 64.14 | 3.388 | 24.731 |
| 600 | 1.217 | 24.00 | 38.01 | 18.87 | 64.66 | 4.032 | 25.325 |

Under 30 K the mesh is too coarse for the few modes that count. By 700 K the strain from warming has passed 1.7% in the mean or 3% in one direction, and a theory of first order gives no value.

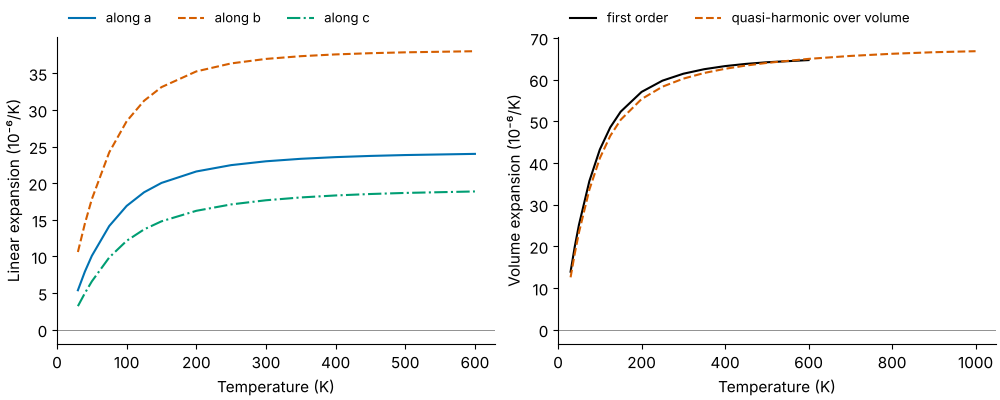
The coefficients of thermal expansion of S7, along the conventional cell's axes to first order (left) and of its volume (right). The first-order curves end before the strain from warming passes 1.7% in the mean or 3% in one direction. The quasi-harmonic curve ends where its least free energy leaves the volumes in the fit, or at 1,000 K.

#### The quasi-harmonic approximation over volume

At each of these volumes the cell's shape and the atoms were relaxed in the static potential, and the phonons were calculated again. Energies are in meV per atom, the static one being measured from the static minimum.

| Change (%) | Volume (Å³/atom) | Static energy | Static pressure (GPa) | Lowest mode (THz) | Mean (THz) | Phonons' free energy at 0 K | 300 K | 600 K | 900 K | In the fit |
| --- | --- | --- | --- | --- | --- | --- | --- | --- | --- | --- |
| −3.5 | 15.828 | 3.10 | 1.795 | 0.74i | 7.112 | 44.12 | −3.89 | −124.10 | −282.98 | yes |
| −2.0 | 16.074 | 0.98 | 0.978 | 0.75i | 7.017 | 43.53 | −5.35 | −126.84 | −287.04 | yes |
| −1.0 | 16.238 | 0.24 | 0.473 | 0.76i | 6.956 | 43.15 | −6.31 | −128.65 | −289.71 | yes |
| 0.0 | 16.402 | 0.00 | 0.000 | 0.76i | 6.896 | 42.78 | −7.30 | −130.54 | −292.52 | yes |
| 1.0 | 16.566 | 0.23 | −0.443 | 0.77i | 6.837 | 42.42 | −8.27 | −132.36 | −295.22 | yes |
| 2.0 | 16.730 | 0.90 | −0.855 | 0.77i | 6.781 | 42.07 | −9.23 | −134.17 | −297.90 | yes |
| 3.5 | 16.976 | 2.65 | −1.421 | 0.76i | 6.703 | 41.58 | −10.57 | −136.72 | −301.67 | yes |
| 5.0 | 17.222 | 5.23 | −1.935 | 0.77i | 6.636 | 41.17 | −11.68 | −138.83 | −304.80 | yes |
| 7.0 | 17.550 | 9.83 | −2.536 | 0.76i | 6.538 | 40.56 | −13.53 | −142.36 | −310.05 | yes |
| 9.5 | 17.960 | 17.12 | −3.144 | 0.76i | 6.441 | 39.96 | −15.37 | −145.89 | −315.29 | yes |

Modes that are imaginary or under 0.1 THz are left out of the sums, and take their entropy with them. So the fit uses the longest run of volumes round the static one in which a real lowest mode keeps a third of its frequency, the share that is left out changes by under 0.05%, the cell relaxed, and the results lie on smooth curves.

The static energy is fitted by a third-order Birch–Murnaghan curve, which gives the calculated pressures within 0.02 GPa, and the phonons' free energy by a parabola, which misses it at 300 K by at most 0.126 meV per atom. Their sum F is least at the equilibrium volume. There B = V·∂²F/∂V², α = (∂s/∂V)/B with s the entropy, and Cp = Cv + T·V·B·α².

| T (K) | Volume (Å³/atom) | B (GPa) | α volume (10⁻⁶/K) | The same to first order | Cp (J/(K mol of atoms)) |
| --- | --- | --- | --- | --- | --- |
| 0 | 16.5274 | 45.0 | 0.0 | 0.0 | 0.000 |
| 50 | 16.5360 | 44.9 | 23.3 | 25.1 | 6.774 |
| 75 | 16.5477 | 44.7 | 33.6 | 35.6 | 10.457 |
| 100 | 16.5632 | 44.5 | 41.1 | 43.2 | 13.412 |
| 125 | 16.5813 | 44.2 | 46.5 | 48.5 | 15.658 |
| 150 | 16.6015 | 44.0 | 50.3 | 52.3 | 17.373 |
| 200 | 16.6458 | 43.5 | 55.3 | 57.0 | 19.776 |
| 250 | 16.6932 | 43.0 | 58.3 | 59.7 | 21.343 |
| 300 | 16.7428 | 42.5 | 60.2 | 61.4 | 22.417 |
| 350 | 16.7940 | 42.0 | 61.6 | 62.5 | 23.186 |
| 400 | 16.8462 | 41.5 | 62.6 | 63.2 | 23.758 |
| 450 | 16.8990 | 41.0 | 63.4 | 63.7 | 24.200 |
| 500 | 16.9528 | 40.6 | 64.0 | 64.1 | 24.553 |
| 600 | 17.0626 | 39.7 | 64.9 | 64.7 | 25.090 |
| 700 | 17.1746 | 38.8 | 65.7 | none | 25.490 |
| 800 | 17.2881 | 38.0 | 66.2 | none | 25.812 |
| 900 | 17.4033 | 37.2 | 66.5 | none | 26.083 |
| 1000 | 17.5195 | 36.5 | 66.8 | none | 26.319 |

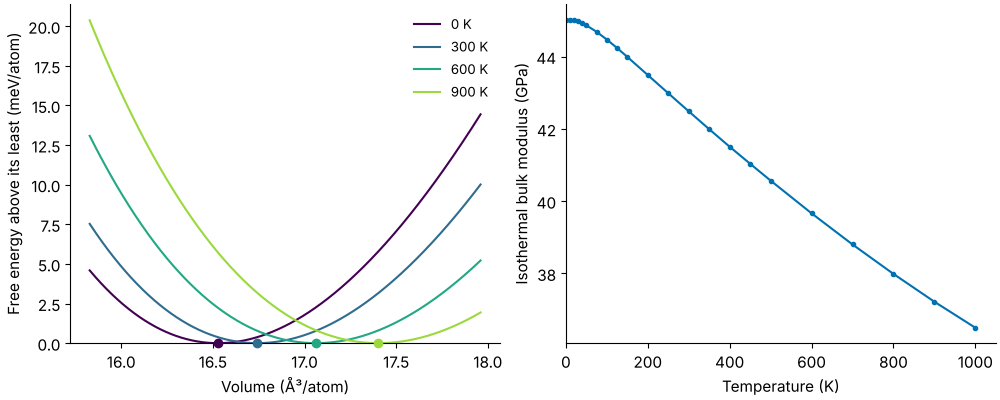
The fitted quasi-harmonic free energy of S7 against volume, each curve measured from its own lowest value, with a dot on each minimum that lies inside the range (left). The bulk modulus is the curvature at the minimum (right).

#### Error bars

The first-order calculation was repeated with a supercell of 160 atoms, a mesh of 6×6×4 and strains of ±1.0%. Its lowest mode is 0.77i THz. At 300 K the two runs give the following.

| Run | α along a (10⁻⁶/K) | along b | along c | α volume | γ = αBV/Cv | Static B (GPa) | Cp (J/(K mol of atoms)) | Entropy (J/(K mol of atoms)) |
| --- | --- | --- | --- | --- | --- | --- | --- | --- |
| Main | 22.99 | 36.96 | 17.66 | 61.39 | 1.27 | 45.79 | 22.48 | 30.82 |
| Repeated | 19.40 | 45.69 | 16.13 | 61.90 | 1.28 | 45.80 | 22.49 | 30.78 |

The fit over volume was repeated without an outer volume.

| Fit | B (GPa) | α volume (10⁻⁶/K) |
| --- | --- | --- |
| All volumes | 42.48 | 60.21 |
| Without the smallest | 42.74 | 60.19 |
| Without the largest | 42.38 | 60.53 |

| Value | Source | Arithmetic | Change |
| --- | --- | --- | --- |
| Volume expansion, first order (10⁻⁶/K) | supercell, mesh and strain | 61.90 − 61.39 | 0.51 |
| Volume expansion, first order (10⁻⁶/K) | the two theories | 60.21 − 61.39 | −1.18 |
| Volume expansion, quasi-harmonic over volume (10⁻⁶/K) | the two theories | 61.39 − 60.21 | 1.18 |
| Volume expansion, quasi-harmonic over volume (10⁻⁶/K) | the fit's range | 60.53 − 60.21 | 0.32 |
| Grüneisen parameter, αBV/Cv | supercell, mesh and strain | 1.28 − 1.27 | 0.01 |
| Grüneisen parameter, αBV/Cv | the two theories | −1.18 × 0.0207, which is BV/Cv in 10⁶ K | −0.02 |
| Cp (J/(K mol of atoms)) | supercell, mesh and strain | 22.49 − 22.48 | 0.01 |
| Cp (J/(K mol of atoms)) | the expansion's bar | 2 × 1.29/62.22 × 0.59, which is Cp − Cv; 62.22 is the sum of the principal expansions without their signs | 0.02 |
| Vibrational entropy (J/(K mol of atoms)) | supercell, mesh and strain | 30.78 − 30.82 | −0.04 |
| Static bulk modulus (GPa) | supercell, mesh and strain | 45.80 − 45.79 | 0.01 |
| Bulk modulus, quasi-harmonic over volume (GPa) | the fit's range | 42.74 − 42.48 | 0.26 |

A value's bar is the root of the sum of the squares of its changes, and at least one in the last place that is printed.

### The polymorph's values

| At 300 K | Value | Error bar | The bar covers |
| --- | --- | --- | --- |
| Volume expansion, first order (10⁻⁶/K) | 61.4 | ±1.3 | supercell, mesh and strain; the two theories |
| Volume expansion, quasi-harmonic over volume (10⁻⁶/K) | 60.2 | ±1.2 | the two theories; the fit's range |
| Grüneisen parameter, αBV/Cv | 1.27 | ±0.02 | supercell, mesh and strain; the two theories |
| Cp (J/(K mol of atoms)) | 22.48 | ±0.02 | supercell, mesh and strain; the expansion's bar |
| Vibrational entropy (J/(K mol of atoms)) | 30.82 | ±0.04 | supercell, mesh and strain |
| Static bulk modulus (GPa) | 45.8 | ±0.1 | supercell, mesh and strain |
| Bulk modulus, quasi-harmonic over volume (GPa) | 42.5 | ±0.3 | the fit's range |
| Cp (J/(g K)) | 0.372 | ±0.001 | supercell, mesh and strain; the expansion's bar |
| Debye temperature of the hot limit, from the mean square frequency (K) | 526 | not calculated | nothing |

The linear expansion of S7 at 300 K, to first order and in 10⁻⁶/K, is:

| Run | Along a | Along b | Along c | Least principal value | Middle | Greatest |
| --- | --- | --- | --- | --- | --- | --- |
| Main | 23.0 | 37.0 | 17.7 | −0.4 | 15.0 | 46.8 |
| Repeated with other settings | 19.4 | 45.7 | 16.1 | −5.4 | 13.9 | 53.4 |

As a test, six supercells were drawn from the harmonic phonons' own distribution of displacements, with zero-point motion. This is the rms force that the harmonic constants miss in them, as a share of the whole, at the first of 100, 300 and 600 K where it passes 40%. A large share need not shift an element's mean frequency much.

| T (K) | All atoms of S7 | F | Ba | Au |
| --- | --- | --- | --- | --- |
| 600 | 42% | 45% | 48% | 31% |

No bar covers anharmonicity beyond the quasi-harmonic level or the functional's error. With the force constants interpolated between the supercell's own wave vectors, S7 has imaginary modes down to 0.81i THz, which are left out of any sum that meets them. At q = (0, 0, 1/2) in the conventional cell's reciprocal axes, interpolation gives 0.81i THz, and a supercell that holds that wave vector gives 0.73 THz. So that mode is an artefact of the interpolation. False softness tends to overstate the atoms' thermal motion, and makes other values that hang on the lowest modes less sure. In S7 42% of the rms force at 600 K isn't harmonic, so its values at that temperature and above are rough. No separate long-range electric term is added to the phonons, so the splitting of longitudinal from transverse optical modes is missing at Γ and rough near it. Values above room temperature assume that the phase survives.

## Thermal conductivity of the lattice of polymorph S7

The phonons here are calculated in the learned interatomic potential that was used for the structure search.

Phonons carry heat in two ways. Each mode travels as a particle until it is scattered, which gives κ = Σ c·v·v·τ/V from its heat capacity c, group velocity v and lifetime τ. Where branches lie closer together than their widths, heat also passes between them like a wave. That second part, the coherence, comes from the terms of the Green–Kubo formula that join two different branches at one wave vector, each weighted by a Lorentzian of their difference in frequency with the sum of their widths. It is negligible in simple crystals, but its share grows with temperature, and it can dominate in large or soft cells. Both need the modes' widths, and so the cubic part of the energy.

### Polymorph S7

The structure (40 atoms in the primitive cell) is at rest in the potential, and its harmonic constants come from a supercell of 360 atoms.

#### How anharmonic it is

Six supercells were drawn at each temperature from the harmonic phonons' own distribution of displacements, with zero-point motion and without modes under 0.3 THz. The measure is the rms of the force that the harmonic constants miss, over the rms of the whole force. Perturbation theory is taken here to be rough where that passes 0.4.

| T (K) | All atoms | F | Ba | Au |
| --- | --- | --- | --- | --- |
| 100 | 0.183 | 0.191 | 0.230 | 0.165 |
| 300 | 0.291 | 0.320 | 0.357 | 0.214 |
| 600 | 0.416 | 0.447 | 0.484 | 0.308 |

#### Third-order force constants

Each atom of the primitive cell was moved by ±0.03 Å along each axis, together with each atom within 5.29 Å of it, in a supercell of 120 atoms. That took 57,096 supercells. From the force F on a third atom, Φ = −[F(+,+) − F(+,−) − F(−,+) + F(−,−)]/(4h²), where h is the step. The constants were kept for the 31,282 ordered sets of three atoms, the first in the primitive cell, that all lie within that range of one another. They should not depend on the order of the three, and averaging over the orders changed them by 0.54%. They should also sum to zero over any one atom, since moving the whole crystal costs nothing. The cut-off breaks that rule slightly, and restoring it changed them by 0.69%.

#### Widths

A mode decays into two others, or merges with one, at a rate given by the golden rule, and its width is that rate over 2π. The sum runs over a mesh of 100 wave vectors, of which 51 are distinct, with tetrahedra for the conservation of energy. Natural isotopes add a width that doesn't depend on temperature. Widths here are full widths in THz, and a lifetime is τ = 1/(2π × width). These are the optical modes at Γ. The rule fails for a mode that is wider than its frequency, and overstates the isotopes' width in a flat branch. No separate long-range electric term is added to the phonons, so the splitting of longitudinal from transverse optical modes is missing at Γ and rough near it.

| Mode | THz | Width at 100 K | 300 K | 600 K | From isotopes | Lifetime at 300 K (ps) |
| --- | --- | --- | --- | --- | --- | --- |
| 4 | 1.14 | 0.0209 | 0.0698 | 0.1412 | 0.0000 | 2.28 |
| 5 | 1.28 | 0.0189 | 0.0645 | 0.1310 | 0.0000 | 2.47 |
| 6 | 1.40 | 0.0185 | 0.0636 | 0.1292 | 0.0000 | 2.50 |
| 7 | 1.45 | 0.0415 | 0.1443 | 0.2938 | 0.0000 | 1.10 |
| 8 | 1.51 | 0.0148 | 0.0503 | 0.1021 | 0.0000 | 3.17 |
| 9 | 1.54 | 0.0383 | 0.1320 | 0.2683 | 0.0000 | 1.21 |
| 10 | 1.67 | 0.0194 | 0.0700 | 0.1432 | 0.0000 | 2.27 |
| 11 | 1.71 | 0.0202 | 0.0730 | 0.1493 | 0.0000 | 2.18 |
| 12 | 1.76 | 0.0577 | 0.1956 | 0.3968 | 0.0001 | 0.814 |
| 13 | 1.84 | 0.0214 | 0.0754 | 0.1537 | 0.0000 | 2.11 |
| 14 | 1.89 | 0.0283 | 0.0976 | 0.1984 | 0.0001 | 1.63 |
| 15 | 1.97 | 0.0288 | 0.1020 | 0.2079 | 0.0000 | 1.56 |
| 16 | 2.01 | 0.0193 | 0.0692 | 0.1415 | 0.0001 | 2.30 |
| 17 | 2.02 | 0.0245 | 0.0850 | 0.1730 | 0.0000 | 1.87 |
| 18 | 2.08 | 0.0330 | 0.1164 | 0.2374 | 0.0001 | 1.37 |
| 19 | 2.15 | 0.0231 | 0.0806 | 0.1641 | 0.0000 | 1.97 |
| 20 | 2.19 | 0.0506 | 0.1737 | 0.3529 | 0.0000 | 0.916 |
| 21 | 2.22 | 0.0321 | 0.1095 | 0.2222 | 0.0000 | 1.45 |
| 22 | 2.29 | 0.0304 | 0.1058 | 0.2152 | 0.0000 | 1.50 |
| 23 | 2.35 | 0.0452 | 0.1573 | 0.3198 | 0.0001 | 1.01 |
| 24 | 2.49 | 0.0437 | 0.1502 | 0.3051 | 0.0001 | 1.06 |
| 25 | 2.50 | 0.0508 | 0.1744 | 0.3542 | 0.0002 | 0.911 |
| 26 | 2.58 | 0.0504 | 0.1738 | 0.3535 | 0.0001 | 0.915 |
| 27 | 2.68 | 0.0524 | 0.1789 | 0.3633 | 0.0002 | 0.889 |
| 28 | 2.72 | 0.0727 | 0.2454 | 0.4976 | 0.0002 | 0.648 |
| 29 | 2.78 | 0.0382 | 0.1351 | 0.2755 | 0.0002 | 1.18 |
| 30 | 2.80 | 0.0537 | 0.1843 | 0.3748 | 0.0002 | 0.863 |
| 31 | 2.97 | 0.0567 | 0.1960 | 0.3984 | 0.0003 | 0.811 |
| 32 | 3.02 | 0.0569 | 0.1945 | 0.3950 | 0.0001 | 0.818 |
| 33 | 3.12 | 0.0866 | 0.2881 | 0.5840 | 0.0002 | 0.552 |
| 34 | 3.23 | 0.0599 | 0.1955 | 0.3955 | 0.0002 | 0.813 |
| 35 | 3.30 | 0.0717 | 0.2315 | 0.4675 | 0.0002 | 0.687 |
| 36 | 3.52 | 0.1371 | 0.4633 | 0.9400 | 0.0001 | 0.343 |
| 37 | 3.76 | 0.0950 | 0.3094 | 0.6259 | 0.0000 | 0.514 |
| 38 | 3.84 | 0.0876 | 0.3125 | 0.6387 | 0.0004 | 0.509 |
| 39 | 3.93 | 0.0693 | 0.2354 | 0.4786 | 0.0003 | 0.675 |
| 40 | 3.96 | 0.1023 | 0.3392 | 0.6876 | 0.0003 | 0.469 |
| 41 | 4.13 | 0.1099 | 0.3645 | 0.7390 | 0.0002 | 0.436 |
| 42 | 4.21 | 0.1090 | 0.3585 | 0.7263 | 0.0004 | 0.443 |
| 43 | 4.33 | 0.1187 | 0.3954 | 0.8019 | 0.0000 | 0.402 |
| 44 | 4.33 | 0.1124 | 0.3850 | 0.7841 | 0.0000 | 0.413 |
| 45 | 4.46 | 0.1709 | 0.5370 | 1.0819 | 0.0000 | 0.296 |
| 46 | 4.50 | 0.0888 | 0.2904 | 0.5877 | 0.0001 | 0.548 |
| 47 | 4.89 | 0.1363 | 0.4369 | 0.8821 | 0.0000 | 0.364 |
| 48 | 4.99 | 0.1695 | 0.5435 | 1.0989 | 0.0001 | 0.293 |
| 49 | 5.10 | 0.1508 | 0.4567 | 0.9164 | 0.0000 | 0.348 |
| 50 | 5.17 | 0.1370 | 0.4284 | 0.8624 | 0.0001 | 0.371 |
| 51 | 5.18 | 0.0932 | 0.2971 | 0.5997 | 0.0003 | 0.535 |
| 52 | 5.32 | 0.1302 | 0.4087 | 0.8239 | 0.0001 | 0.389 |
| 53 | 5.35 | 0.1457 | 0.4374 | 0.8766 | 0.0000 | 0.364 |
| 54 | 5.42 | 0.1133 | 0.3483 | 0.7003 | 0.0000 | 0.457 |
| 55 | 5.48 | 0.0924 | 0.2861 | 0.5756 | 0.0000 | 0.556 |
| 56 | 5.53 | 0.1229 | 0.3770 | 0.7580 | 0.0000 | 0.422 |
| 57 | 5.57 | 0.1258 | 0.3760 | 0.7532 | 0.0000 | 0.423 |
| 58 | 5.65 | 0.1208 | 0.3713 | 0.7465 | 0.0000 | 0.429 |
| 59 | 5.80 | 0.1641 | 0.5020 | 1.0092 | 0.0000 | 0.317 |
| 60 | 5.98 | 0.1241 | 0.3746 | 0.7516 | 0.0000 | 0.425 |
| 61 | 6.08 | 0.1582 | 0.4984 | 1.0057 | 0.0000 | 0.319 |
| 62 | 6.27 | 0.0538 | 0.1600 | 0.3206 | 0.0000 | 0.994 |
| 63 | 6.29 | 0.1357 | 0.4016 | 0.8039 | 0.0000 | 0.396 |
| 64 | 6.40 | 0.0989 | 0.2919 | 0.5844 | 0.0000 | 0.545 |
| 65 | 6.42 | 0.0974 | 0.2779 | 0.5538 | 0.0000 | 0.573 |
| 66 | 6.56 | 0.0497 | 0.1436 | 0.2868 | 0.0000 | 1.11 |
| 67 | 6.62 | 0.1305 | 0.3762 | 0.7506 | 0.0000 | 0.423 |
| 68 | 6.81 | 0.1353 | 0.3884 | 0.7743 | 0.0000 | 0.410 |
| 69 | 6.85 | 0.0927 | 0.2550 | 0.5062 | 0.0000 | 0.624 |
| 70 | 6.97 | 0.0837 | 0.2322 | 0.4613 | 0.0000 | 0.685 |
| 71 | 7.01 | 0.1059 | 0.3029 | 0.6039 | 0.0000 | 0.525 |
| 72 | 7.09 | 0.1196 | 0.3389 | 0.6747 | 0.0000 | 0.470 |
| 73 | 7.19 | 0.0730 | 0.2083 | 0.4152 | 0.0000 | 0.764 |
| 74 | 7.27 | 0.1175 | 0.3306 | 0.6578 | 0.0000 | 0.481 |
| 75 | 7.28 | 0.0448 | 0.1303 | 0.2605 | 0.0000 | 1.22 |
| 76 | 7.32 | 0.0625 | 0.1769 | 0.3524 | 0.0000 | 0.900 |
| 77 | 7.40 | 0.0973 | 0.2702 | 0.5370 | 0.0000 | 0.589 |
| 78 | 7.47 | 0.0676 | 0.1849 | 0.3667 | 0.0000 | 0.861 |
| 79 | 7.51 | 0.0883 | 0.2378 | 0.4709 | 0.0000 | 0.669 |
| 80 | 7.55 | 0.0796 | 0.2182 | 0.4329 | 0.0000 | 0.729 |
| 81 | 7.63 | 0.1271 | 0.3384 | 0.6691 | 0.0000 | 0.470 |
| 82 | 7.66 | 0.1934 | 0.5185 | 1.0257 | 0.0000 | 0.307 |
| 83 | 7.72 | 0.0992 | 0.2624 | 0.5185 | 0.0000 | 0.607 |
| 84 | 7.79 | 0.0954 | 0.2587 | 0.5125 | 0.0000 | 0.615 |
| 85 | 7.85 | 0.0774 | 0.2204 | 0.4393 | 0.0000 | 0.722 |
| 86 | 7.96 | 0.1239 | 0.3335 | 0.6615 | 0.0000 | 0.477 |
| 87 | 7.98 | 0.0816 | 0.2192 | 0.4343 | 0.0000 | 0.726 |
| 88 | 8.16 | 0.0738 | 0.2018 | 0.4009 | 0.0000 | 0.789 |
| 89 | 8.29 | 0.1000 | 0.2669 | 0.5284 | 0.0000 | 0.596 |
| 90 | 8.32 | 0.1064 | 0.2875 | 0.5702 | 0.0000 | 0.553 |
| 91 | 8.41 | 0.1365 | 0.3675 | 0.7275 | 0.0000 | 0.433 |
| 92 | 8.47 | 0.0989 | 0.2613 | 0.5165 | 0.0000 | 0.609 |
| 93 | 8.49 | 0.1332 | 0.3654 | 0.7249 | 0.0000 | 0.436 |
| 94 | 8.58 | 0.0624 | 0.1645 | 0.3249 | 0.0000 | 0.968 |
| 95 | 8.74 | 0.1414 | 0.3732 | 0.7383 | 0.0000 | 0.426 |
| 96 | 8.74 | 0.1300 | 0.3465 | 0.6865 | 0.0000 | 0.459 |
| 97 | 8.93 | 0.1022 | 0.2715 | 0.5373 | 0.0000 | 0.586 |
| 98 | 9.33 | 0.1823 | 0.4494 | 0.8800 | 0.0000 | 0.354 |
| 99 | 9.34 | 0.1606 | 0.3975 | 0.7782 | 0.0000 | 0.400 |
| 100 | 9.63 | 0.2037 | 0.4922 | 0.9613 | 0.0000 | 0.323 |
| 101 | 9.85 | 0.1979 | 0.4722 | 0.9209 | 0.0000 | 0.337 |
| 102 | 10.00 | 0.1945 | 0.4614 | 0.8984 | 0.0000 | 0.345 |
| 103 | 10.01 | 0.1867 | 0.4439 | 0.8651 | 0.0000 | 0.359 |
| 104 | 10.23 | 0.2079 | 0.4869 | 0.9461 | 0.0000 | 0.327 |
| 105 | 16.60 | 0.0290 | 0.0813 | 0.1627 | 0.0000 | 1.96 |
| 106 | 16.71 | 0.0330 | 0.0893 | 0.1779 | 0.0000 | 1.78 |
| 107 | 17.03 | 0.0306 | 0.0867 | 0.1736 | 0.0000 | 1.84 |
| 108 | 17.19 | 0.0272 | 0.0712 | 0.1410 | 0.0000 | 2.24 |
| 109 | 17.64 | 0.0229 | 0.0557 | 0.1079 | 0.0000 | 2.86 |
| 110 | 17.72 | 0.0231 | 0.0514 | 0.0985 | 0.0000 | 3.09 |
| 111 | 17.80 | 0.0339 | 0.0687 | 0.1294 | 0.0000 | 2.32 |
| 112 | 17.88 | 0.0171 | 0.0404 | 0.0782 | 0.0000 | 3.94 |
| 113 | 17.95 | 0.0140 | 0.0334 | 0.0645 | 0.0000 | 4.77 |
| 114 | 17.95 | 0.0134 | 0.0314 | 0.0605 | 0.0000 | 5.08 |
| 115 | 18.15 | 0.0228 | 0.0515 | 0.0988 | 0.0000 | 3.09 |
| 116 | 18.18 | 0.0291 | 0.0576 | 0.1079 | 0.0000 | 2.76 |
| 117 | 18.19 | 0.0130 | 0.0302 | 0.0581 | 0.0000 | 5.27 |
| 118 | 18.24 | 0.0137 | 0.0323 | 0.0623 | 0.0000 | 4.93 |
| 119 | 18.33 | 0.0156 | 0.0359 | 0.0689 | 0.0000 | 4.43 |
| 120 | 18.68 | 0.0267 | 0.0575 | 0.1090 | 0.0000 | 2.77 |

Over the whole mesh at 300 K, with the branches numbered by frequency and the means weighted by heat capacity:

| Branch | Mean THz | Heat capacity (kJ/(m³ K)) | Mean speed (km/s) | Mean width (THz) | Particle conductivity (mW/(m K)) |
| --- | --- | --- | --- | --- | --- |
| 1 | 0.71 | 18.5 | 1.884 | 0.0537 | 123.0 |
| 2 | 0.90 | 20.8 | 1.237 | 0.0497 | 78.6 |
| 3 | 1.04 | 20.8 | 0.946 | 0.0629 | 44.2 |
| 4 | 1.15 | 21.0 | 0.701 | 0.0721 | 11.6 |
| 5 | 1.23 | 21.0 | 0.538 | 0.0785 | 5.4 |
| 6 | 1.33 | 21.0 | 0.507 | 0.0748 | 5.2 |
| 7 | 1.41 | 21.0 | 0.552 | 0.0803 | 5.5 |
| 8 | 1.48 | 20.9 | 0.630 | 0.0756 | 7.2 |
| 9 | 1.56 | 20.9 | 0.583 | 0.0794 | 6.1 |
| 10 | 1.63 | 20.9 | 0.500 | 0.0866 | 4.3 |
| 11 | 1.70 | 20.9 | 0.465 | 0.0901 | 3.2 |
| 12 | 1.77 | 20.9 | 0.442 | 0.0918 | 2.9 |
| 13 | 1.83 | 20.9 | 0.485 | 0.0922 | 3.5 |
| 14 | 1.90 | 20.9 | 0.483 | 0.1009 | 3.5 |
| 15 | 1.98 | 20.9 | 0.542 | 0.1170 | 3.6 |
| 16 | 2.04 | 20.9 | 0.464 | 0.1135 | 3.0 |
| 17 | 2.09 | 20.8 | 0.446 | 0.1204 | 2.3 |
| 18 | 2.15 | 20.8 | 0.412 | 0.1287 | 1.8 |
| 19 | 2.21 | 20.8 | 0.473 | 0.1412 | 2.1 |
| 20 | 2.28 | 20.8 | 0.476 | 0.1418 | 2.2 |
| 21 | 2.34 | 20.8 | 0.447 | 0.1421 | 1.9 |
| 22 | 2.40 | 20.8 | 0.476 | 0.1469 | 2.1 |
| 23 | 2.46 | 20.8 | 0.449 | 0.1582 | 1.9 |
| 24 | 2.51 | 20.8 | 0.426 | 0.1736 | 1.4 |
| 25 | 2.58 | 20.7 | 0.511 | 0.1837 | 1.9 |
| 26 | 2.65 | 20.7 | 0.499 | 0.1732 | 2.0 |
| 27 | 2.72 | 20.7 | 0.497 | 0.1873 | 1.9 |
| 28 | 2.78 | 20.7 | 0.382 | 0.2013 | 1.0 |
| 29 | 2.86 | 20.7 | 0.476 | 0.1947 | 1.7 |
| 30 | 2.94 | 20.7 | 0.517 | 0.2023 | 1.8 |
| 31 | 3.02 | 20.6 | 0.576 | 0.2041 | 2.2 |
| 32 | 3.11 | 20.6 | 0.626 | 0.2105 | 2.5 |
| 33 | 3.21 | 20.6 | 0.548 | 0.2309 | 1.8 |
| 34 | 3.32 | 20.6 | 0.549 | 0.2405 | 1.7 |
| 35 | 3.43 | 20.5 | 0.471 | 0.2671 | 1.2 |
| 36 | 3.56 | 20.5 | 0.381 | 0.2977 | 0.8 |
| 37 | 3.69 | 20.4 | 0.437 | 0.2837 | 0.9 |
| 38 | 3.76 | 20.4 | 0.389 | 0.3008 | 0.7 |
| 39 | 3.82 | 20.4 | 0.400 | 0.2907 | 0.8 |
| 40 | 3.94 | 20.4 | 0.459 | 0.2894 | 1.0 |
| 41 | 4.02 | 20.3 | 0.468 | 0.3092 | 0.9 |
| 42 | 4.11 | 20.3 | 0.388 | 0.3175 | 0.6 |
| 43 | 4.19 | 20.3 | 0.468 | 0.3153 | 1.0 |
| 44 | 4.33 | 20.2 | 0.599 | 0.3275 | 2.2 |
| 45 | 4.45 | 20.2 | 0.378 | 0.3680 | 0.5 |
| 46 | 4.52 | 20.1 | 0.379 | 0.3746 | 0.6 |
| 47 | 4.72 | 20.1 | 0.736 | 0.4296 | 1.8 |
| 48 | 4.88 | 20.0 | 0.374 | 0.4794 | 0.4 |
| 49 | 4.97 | 20.0 | 0.399 | 0.4372 | 0.5 |
| 50 | 5.05 | 19.9 | 0.406 | 0.4027 | 0.5 |
| 51 | 5.13 | 19.9 | 0.407 | 0.4120 | 0.5 |
| 52 | 5.19 | 19.9 | 0.416 | 0.4043 | 0.5 |
| 53 | 5.26 | 19.8 | 0.385 | 0.3805 | 0.5 |
| 54 | 5.34 | 19.8 | 0.399 | 0.3993 | 0.6 |
| 55 | 5.47 | 19.8 | 0.342 | 0.3955 | 0.4 |
| 56 | 5.53 | 19.7 | 0.320 | 0.3817 | 0.4 |
| 57 | 5.61 | 19.7 | 0.334 | 0.3736 | 0.4 |
| 58 | 5.75 | 19.6 | 0.599 | 0.4126 | 1.1 |
| 59 | 5.88 | 19.6 | 0.474 | 0.4498 | 0.6 |
| 60 | 5.99 | 19.5 | 0.459 | 0.4274 | 0.7 |
| 61 | 6.13 | 19.4 | 0.497 | 0.4221 | 0.8 |
| 62 | 6.31 | 19.3 | 0.431 | 0.3666 | 0.6 |
| 63 | 6.40 | 19.3 | 0.399 | 0.3433 | 0.6 |
| 64 | 6.47 | 19.3 | 0.325 | 0.3140 | 0.4 |
| 65 | 6.53 | 19.2 | 0.299 | 0.2850 | 0.4 |
| 66 | 6.62 | 19.2 | 0.291 | 0.2654 | 0.4 |
| 67 | 6.69 | 19.1 | 0.422 | 0.2736 | 0.9 |
| 68 | 6.77 | 19.1 | 0.283 | 0.2833 | 0.4 |
| 69 | 6.85 | 19.1 | 0.267 | 0.2964 | 0.3 |
| 70 | 6.92 | 19.0 | 0.298 | 0.2656 | 0.4 |
| 71 | 6.99 | 19.0 | 0.178 | 0.2730 | 0.1 |
| 72 | 7.05 | 18.9 | 0.236 | 0.2978 | 0.3 |
| 73 | 7.12 | 18.9 | 0.337 | 0.3190 | 0.5 |
| 74 | 7.20 | 18.9 | 0.332 | 0.2893 | 0.4 |
| 75 | 7.29 | 18.8 | 0.290 | 0.2244 | 0.5 |
| 76 | 7.34 | 18.8 | 0.224 | 0.2058 | 0.3 |
| 77 | 7.40 | 18.7 | 0.287 | 0.2471 | 0.4 |
| 78 | 7.45 | 18.7 | 0.298 | 0.2384 | 0.5 |
| 79 | 7.51 | 18.7 | 0.243 | 0.2601 | 0.3 |
| 80 | 7.57 | 18.7 | 0.234 | 0.2521 | 0.3 |
| 81 | 7.63 | 18.6 | 0.266 | 0.2702 | 0.3 |
| 82 | 7.71 | 18.6 | 0.173 | 0.2355 | 0.1 |
| 83 | 7.78 | 18.5 | 0.250 | 0.2816 | 0.3 |
| 84 | 7.83 | 18.5 | 0.308 | 0.2612 | 0.5 |
| 85 | 7.94 | 18.4 | 0.309 | 0.2628 | 0.4 |
| 86 | 8.02 | 18.4 | 0.237 | 0.2872 | 0.3 |
| 87 | 8.10 | 18.3 | 0.354 | 0.3091 | 0.6 |
| 88 | 8.26 | 18.2 | 0.264 | 0.2948 | 0.4 |
| 89 | 8.32 | 18.2 | 0.230 | 0.2819 | 0.3 |
| 90 | 8.37 | 18.2 | 0.295 | 0.3077 | 0.3 |
| 91 | 8.45 | 18.1 | 0.318 | 0.3048 | 0.4 |
| 92 | 8.53 | 18.1 | 0.277 | 0.2897 | 0.3 |
| 93 | 8.58 | 18.0 | 0.210 | 0.2551 | 0.2 |
| 94 | 8.65 | 18.0 | 0.388 | 0.2952 | 0.6 |
| 95 | 8.77 | 17.9 | 0.525 | 0.3577 | 1.1 |
| 96 | 9.00 | 17.8 | 0.740 | 0.3544 | 1.9 |
| 97 | 9.20 | 17.6 | 0.650 | 0.3654 | 1.3 |
| 98 | 9.37 | 17.5 | 0.538 | 0.4032 | 0.9 |
| 99 | 9.60 | 17.4 | 0.795 | 0.4331 | 1.9 |
| 100 | 9.79 | 17.2 | 0.488 | 0.4511 | 0.6 |
| 101 | 9.89 | 17.2 | 0.458 | 0.4625 | 0.5 |
| 102 | 10.02 | 17.1 | 0.485 | 0.4899 | 0.6 |
| 103 | 10.14 | 17.0 | 0.436 | 0.4871 | 0.5 |
| 104 | 10.32 | 16.9 | 0.512 | 0.5140 | 0.6 |
| 105 | 16.62 | 12.0 | 0.086 | 0.0794 | 0.1 |
| 106 | 16.69 | 12.0 | 0.150 | 0.0912 | 0.2 |
| 107 | 17.02 | 11.7 | 0.074 | 0.0854 | 0.0 |
| 108 | 17.19 | 11.6 | 0.102 | 0.0779 | 0.1 |
| 109 | 17.63 | 11.3 | 0.110 | 0.0450 | 0.2 |
| 110 | 17.69 | 11.2 | 0.135 | 0.0548 | 0.2 |
| 111 | 17.78 | 11.2 | 0.200 | 0.0459 | 0.7 |
| 112 | 17.84 | 11.1 | 0.175 | 0.0475 | 0.5 |
| 113 | 17.91 | 11.1 | 0.263 | 0.0559 | 0.9 |
| 114 | 18.03 | 11.0 | 0.230 | 0.0457 | 0.8 |
| 115 | 18.14 | 10.9 | 0.280 | 0.0463 | 1.3 |
| 116 | 18.22 | 10.8 | 0.330 | 0.0472 | 1.7 |
| 117 | 18.34 | 10.7 | 0.442 | 0.0473 | 2.9 |
| 118 | 18.47 | 10.7 | 0.560 | 0.0450 | 4.7 |
| 119 | 18.56 | 10.6 | 0.562 | 0.0497 | 4.3 |
| 120 | 18.80 | 10.4 | 0.720 | 0.0611 | 5.4 |

The heat capacity comes to 2.21 MJ/(m³ K), and the last column to 0.413 W/(m K). The mean mode moves at 0.44 km/s and has a width of 0.25 THz, against a mean spacing between branches of 19.10/120 = 0.16 THz. Weighted by the particle conductivity, the median speed is 1.73 km/s, the median lifetime 3.5 ps and the median mean free path 6.6 nm.

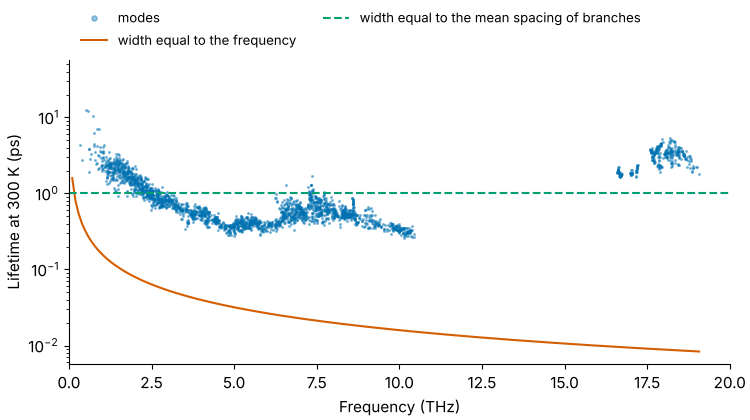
The lifetimes at 300 K of 2,500 modes of S7, picked at random from the mesh's distinct wave vectors. Modes below the dashed line overlap their neighbours, as do some above it where branches crowd. Below the solid line a mode would hardly oscillate, and none of those drawn lies there.

#### The conductivity

Conductivities are in W/(m K). x, y and z are the Cartesian axes in which the conventional cell's unit vectors are a = (1.000, 0.000, 0.000), b = (−0.469, 0.883, 0.000), c = (−0.181, −0.312, 0.933).

| T (K) | xx | yy | zz | yz | xz | xy | Mean as particles | Mean between branches | Mean in total | Width ÷ frequency, capped at 100%, mean by heat capacity |
| --- | --- | --- | --- | --- | --- | --- | --- | --- | --- | --- |
| 50 | 3.119 | 3.263 | 2.378 | −0.189 | −0.134 | 0.567 | 2.838 | 0.083 | 2.920 | 0.8% |
| 100 | 1.516 | 1.621 | 1.170 | −0.073 | −0.070 | 0.183 | 1.225 | 0.210 | 1.435 | 1.9% |
| 150 | 1.144 | 1.231 | 0.889 | −0.044 | −0.054 | 0.095 | 0.798 | 0.289 | 1.088 | 2.8% |
| 200 | 0.987 | 1.062 | 0.772 | −0.032 | −0.047 | 0.058 | 0.603 | 0.337 | 0.940 | 3.7% |
| 300 | 0.838 | 0.902 | 0.667 | −0.021 | −0.039 | 0.024 | 0.413 | 0.389 | 0.802 | 5.3% |
| 400 | 0.760 | 0.819 | 0.619 | −0.016 | −0.035 | 0.009 | 0.316 | 0.417 | 0.733 | 6.9% |
| 500 | 0.710 | 0.766 | 0.592 | −0.013 | −0.032 | 0.001 | 0.256 | 0.434 | 0.689 | 8.5% |
| 600 | 0.675 | 0.729 | 0.575 | −0.011 | −0.029 | −0.004 | 0.215 | 0.445 | 0.659 | 10.2% |
| 750 | 0.637 | 0.689 | 0.560 | −0.009 | −0.027 | −0.009 | 0.173 | 0.456 | 0.629 | 12.6% |
| 900 | 0.609 | 0.661 | 0.551 | −0.007 | −0.024 | −0.012 | 0.145 | 0.463 | 0.607 | 15.1% |

At 300 K the principal values are 0.658, 0.835 and 0.914, and the terms between branches give 49% of the mean. From 300 to 600 K the mean goes as T to the power −0.28, where particles with a classical heat capacity would give −1. The value at 50 K hangs on few modes, and is the least sure.

With the heat capacity C, the mean conductivity gives the diffusivity κ/C, which sets how fast a change of temperature spreads, and the effusivity √(κC), which sets how much heat a surface takes up.

| T (K) | κ (W/(m K)) | C (MJ/(m³ K)) | Diffusivity (mm²/s) | Effusivity (W √s/(m² K)) |
| --- | --- | --- | --- | --- |
| 100 | 1.44 | 1.34 | 1.07 | 1390 |
| 300 | 0.802 | 2.21 | 0.362 | 1330 |
| 600 | 0.659 | 2.43 | 0.271 | 1270 |

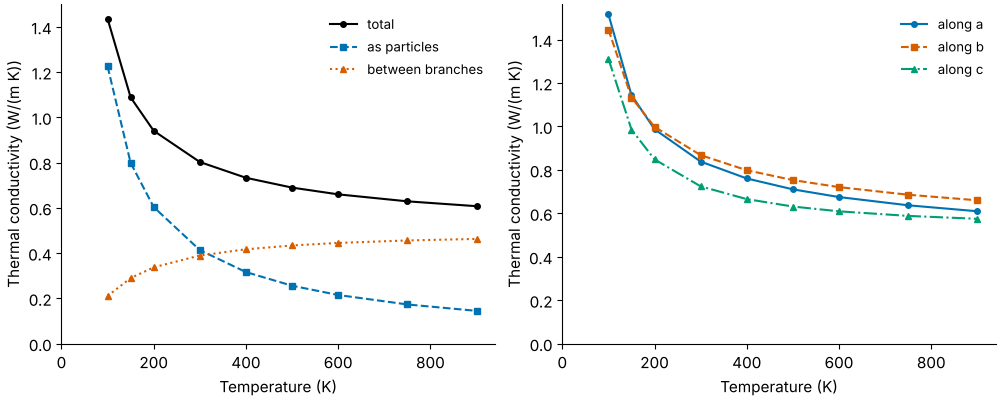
The lattice's thermal conductivity of S7, from the first run (on a mesh, with Lorentzian lines), as the mean over directions with its two parts (left), and in total along the conventional cell's axes (right).

#### Which phonons carry it

| Frequency (THz) | Particle conductivity at 300 K (mW/(m K)) |
| --- | --- |
| 0.00 to 0.96 | 223.2 |
| 0.96 to 1.91 | 79.8 |
| 1.91 to 2.87 | 31.3 |
| 2.87 to 3.82 | 14.7 |
| 3.82 to 4.78 | 8.9 |
| 4.78 to 5.74 | 5.4 |
| 5.74 to 6.69 | 5.5 |
| 6.69 to 7.65 | 5.4 |
| 7.65 to 8.61 | 4.3 |
| 8.61 to 9.56 | 6.9 |
| 9.56 to 10.52 | 3.7 |
| 10.52 to 11.47 | 0.0 |
| 11.47 to 12.43 | 0.0 |
| 12.43 to 13.39 | 0.0 |
| 13.39 to 14.34 | 0.0 |
| 14.34 to 15.30 | 0.0 |
| 15.30 to 16.26 | 0.0 |
| 16.26 to 17.21 | 0.4 |
| 17.21 to 18.17 | 4.3 |
| 18.17 to 19.12 | 19.4 |

| Mean free path up to (nm) | Share of the particle conductivity |
| --- | --- |
| 0.12 | 0.5% |
| 0.24 | 3.8% |
| 0.48 | 11.1% |
| 0.96 | 21.4% |
| 1.9 | 32.8% |
| 3.9 | 44.2% |
| 7.7 | 52.4% |
| 15 | 71.3% |
| 31 | 97.4% |

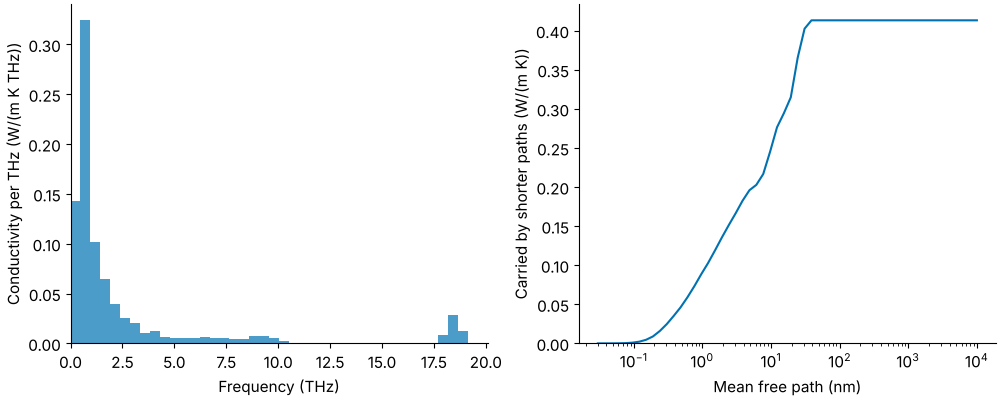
Which phonons of S7 carry the particle part of the conductivity at 300 K, by frequency (left) and accumulated over mean free path (right). Half of it comes from under 0.9 THz, and half from paths shorter than 6.6 nm.

Walls a distance L apart add a rate of about v/L to each mode. This is the mean conductivity with them, taking the terms between branches as unchanged, beside that of an isotopically pure crystal.

| T (K) | Large crystal | L = 10 nm | L = 30 nm | L = 100 nm | L = 1,000 nm | No isotopes |
| --- | --- | --- | --- | --- | --- | --- |
| 100 | 1.44 | 0.671 | 0.900 | 1.15 | 1.39 | 1.44 |
| 300 | 0.802 | 0.648 | 0.717 | 0.768 | 0.798 | 0.802 |
| 600 | 0.659 | 0.605 | 0.634 | 0.650 | 0.658 | 0.659 |

#### Convergence

At 300 K, as means over directions in W/(m K):

| Run | Wave vectors | Range of the constants (Å) | As particles | Between branches | Total |
| --- | --- | --- | --- | --- | --- |
| Main | 100 | 5.29 | 0.413 | 0.389 | 0.802 |
| Coarser mesh | 48 | 5.29 | 0.396 | 0.400 | 0.796 |
| Coarser mesh and shorter range | 48 | 4.34 | 0.435 | 0.395 | 0.830 |

The runs' differences give an error bar on the mean at 300 K. Where the finer mesh gives more, what a mesh misses is taken to go as its spacing.

| Source | Arithmetic | Change (W/(m K)) |
| --- | --- | --- |
| Mesh, carried on to an endless one | (0.802 − 0.796)/(∛(100/48) − 1) | 0.022 |
| Range of the constants | 0.830 − 0.796 | 0.034 |

The root of the sum of their squares is 0.040 W/(m K).

A finite mesh misses the longest sound waves, and relaxation times treat collisions that keep the crystal momentum as if they resisted the flow. Both tend to make the value too low, and leaving out four-phonon scattering and defects makes it too high.

### The polymorph's values

At 300 K the mean is 0.80 ± 0.04 W/(m K). That bar is the mean's alone, and covers the mesh and the range of the third-order constants, but those constants weren't tested against DFT for S7. It doesn't cover the harmonic supercell's size, four-phonon scattering, the shift of frequencies with temperature or defects, which may matter more.

At 300 K S7 conducts 0.838, 0.868 and 0.724 W/(m K) along its conventional axes a, b and c. Half of its particle part comes from mean free paths under 6.6 nm, and grains of 30 nm would bring the mean down to 0.717 W/(m K).

With the force constants interpolated between the supercell's own wave vectors, S7 has imaginary modes down to 0.81i THz, which are left out of any sum that meets them. At q = (0, 0, 1/2) in the conventional cell's reciprocal axes, interpolation gives 0.81i THz, and a supercell that holds that wave vector gives 0.73 THz. So that mode is an artefact of the interpolation. False softness tends to overstate the atoms' thermal motion, and makes other values that hang on the lowest modes less sure. In S7 42% of the rms force at 600 K isn't harmonic, so its values at that temperature and above are rough. No separate long-range electric term is added to the phonons, so the splitting of longitudinal from transverse optical modes is missing at Γ and rough near it. The values are for a perfect crystal, and assume that the phase survives at each temperature.

The mesh misses the longest sound waves, which its part of the bar doesn't cover. In other structures that left the conductivity too low as a rule, most of all when cold. The Lorentzian lines also overstate the terms between branches, by up to 2% of the mean at 300 K in a rough test with damped oscillators, and by more when hot.

## Powder patterns and thermal motion of polymorph S7

DFT here is VASP in r²SCAN+rVV10.

The phonons here are calculated in the learned interatomic potential that was used for the structure search.

A powder pattern is how a laboratory would recognise the phase. The lines' places follow from the cell by Bragg's law, λ = 2d sin θ, and their strengths from the structure factor F = Σ f·exp(−2π² g·U·g)·exp(2πi g·r), summed over the atoms. Here g is the reciprocal vector of length 1/d, r an atom's place, U its tensor of mean square displacements, and f its scattering strength. For X-rays f starts at the atomic number and falls with sin θ/λ, and for neutrons it's a fixed length, which doesn't grow with the atomic number. Both come from standard tables for neutral, natural atoms. The wavelength is set to λ = 1.5406 Å (copper Kα₁) throughout.

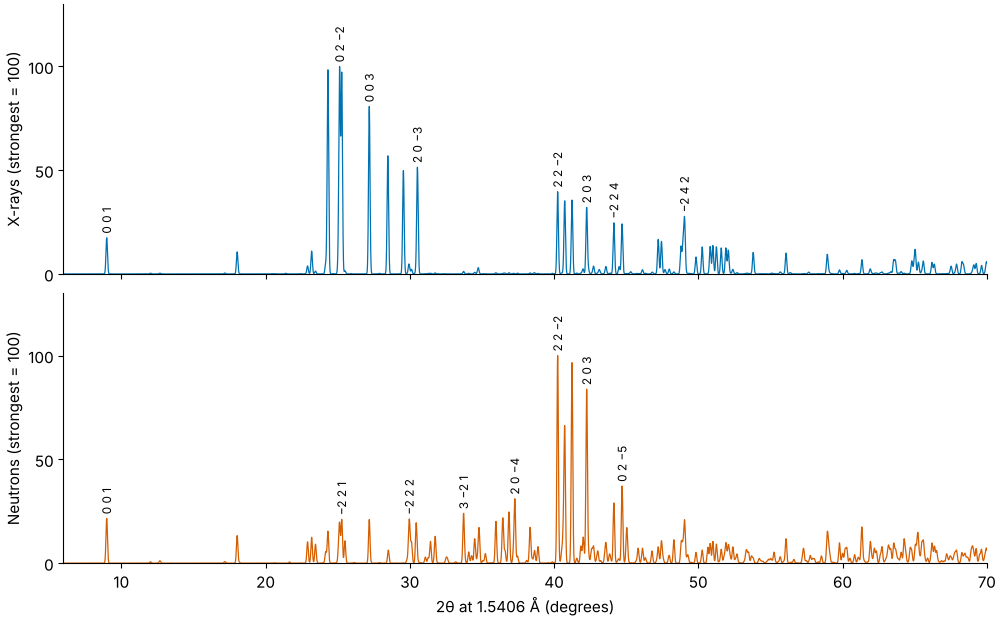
The calculated powder pattern of S7, for X-rays (top) and neutrons (bottom). Lines are given a full width of 0.12°, and some strong peaks are labelled, in the conventional cell of S7, by the reflection that adds the most at their top.

### Polymorph S7

DFT's static cell, in P-1, has a = 8.691, b = 8.754 and c = 10.465 Å, with α = 101.1°, β = 100.3° and γ = 118.1°. The thermal strain comes from the learned potential's phonons in twelve strained cells. To first order it is the elastic compliance times Σ E·γ/V, where E is a mode's energy with its zero-point part, γ its Grüneisen tensor and V the volume. At 300 K that gives 0.78%, 1.19% and 0.64% along a, b and c. The cell then has a = 8.759, b = 8.859 and c = 10.532 Å, with α = 101.3°, β = 99.7° and γ = 118.7°, which is 2.1% larger in volume. The fractional coordinates are left as DFT's.

#### Thermal motion

An atom of mass m has U = Σ E·e·e*/(m·ω²), averaged over the mesh's wave vectors and summed over the branches, where E is a mode's energy with its zero-point part and e the atom's part of its eigenvector. These come from the learned potential's harmonic phonons, on a mesh of 8×8×6. A finite mesh misses a little of the longest waves' motion. At 300 K the distinct sites have the following, in Å², with B = 8π²U for the mean.

| Element and Wyckoff letter | x | y | z | Least U | Middle | Greatest | Mean U | B |
| --- | --- | --- | --- | --- | --- | --- | --- | --- |
| F i | 0.1348 | 0.4758 | 0.6206 | 0.0110 | 0.0164 | 0.0196 | 0.0156 | 1.24 |
| F i | 0.6247 | 0.4656 | 0.6017 | 0.0138 | 0.0145 | 0.0176 | 0.0153 | 1.21 |
| F i | 0.3562 | 0.8302 | 0.8172 | 0.0102 | 0.0180 | 0.0544 | 0.0275 | 2.17 |
| F i | 0.8511 | 0.9022 | 0.8095 | 0.0114 | 0.0174 | 0.0485 | 0.0258 | 2.04 |
| F i | 0.1337 | 0.3919 | 0.9384 | 0.0153 | 0.0281 | 0.0373 | 0.0269 | 2.12 |
| F i | 0.6237 | 0.7254 | 0.9574 | 0.0118 | 0.0237 | 0.0295 | 0.0217 | 1.71 |
| F i | 0.3918 | 0.8065 | 0.0790 | 0.0174 | 0.0263 | 0.0418 | 0.0285 | 2.25 |
| F i | 0.8977 | 0.1484 | 0.0492 | 0.0194 | 0.0238 | 0.0379 | 0.0270 | 2.13 |
| F i | 0.1358 | 0.5764 | 0.1925 | 0.0125 | 0.0240 | 0.0396 | 0.0254 | 2.00 |
| F i | 0.6119 | 0.6089 | 0.1975 | 0.0122 | 0.0182 | 0.0259 | 0.0188 | 1.48 |
| F i | 0.3704 | 0.0297 | 0.3706 | 0.0130 | 0.0143 | 0.0225 | 0.0166 | 1.31 |
| F i | 0.8268 | 0.9819 | 0.2773 | 0.0123 | 0.0161 | 0.0401 | 0.0228 | 1.80 |
| F i | 0.8104 | 0.8112 | 0.5018 | 0.0152 | 0.0191 | 0.0272 | 0.0205 | 1.62 |
| F i | 0.7627 | 0.2116 | 0.4797 | 0.0158 | 0.0207 | 0.0342 | 0.0236 | 1.86 |
| Ba i | 0.4809 | 0.6588 | 0.6657 | 0.0104 | 0.0120 | 0.0159 | 0.0128 | 1.01 |
| Ba i | 0.9879 | 0.6746 | 0.6561 | 0.0098 | 0.0119 | 0.0128 | 0.0115 | 0.91 |
| Ba i | 0.0151 | 0.8365 | 0.3315 | 0.0093 | 0.0119 | 0.0138 | 0.0117 | 0.92 |
| Ba i | 0.5376 | 0.8537 | 0.3500 | 0.0098 | 0.0125 | 0.0149 | 0.0124 | 0.98 |
| Au d | 0.5000 | 0.0000 | 0.0000 | 0.0080 | 0.0128 | 0.0191 | 0.0133 | 1.05 |
| Au c | 0.0000 | 0.5000 | 0.0000 | 0.0091 | 0.0151 | 0.0167 | 0.0136 | 1.08 |
| Au e | 0.5000 | 0.5000 | 0.0000 | 0.0090 | 0.0113 | 0.0144 | 0.0116 | 0.91 |
| Au a | 0.0000 | 0.0000 | 0.0000 | 0.0089 | 0.0111 | 0.0184 | 0.0128 | 1.01 |

| T (K) | Mean U of F | Mean U of Ba | Mean U of Au |
| --- | --- | --- | --- |
| 0 | 0.0049 | 0.0015 | 0.0013 |
| 100 | 0.0090 | 0.0043 | 0.0044 |
| 200 | 0.0156 | 0.0081 | 0.0086 |
| 300 | 0.0226 | 0.0121 | 0.0128 |
| 400 | 0.0297 | 0.0161 | 0.0170 |
| 600 | 0.0441 | 0.0240 | 0.0255 |
| 900 | 0.0659 | 0.0360 | 0.0383 |

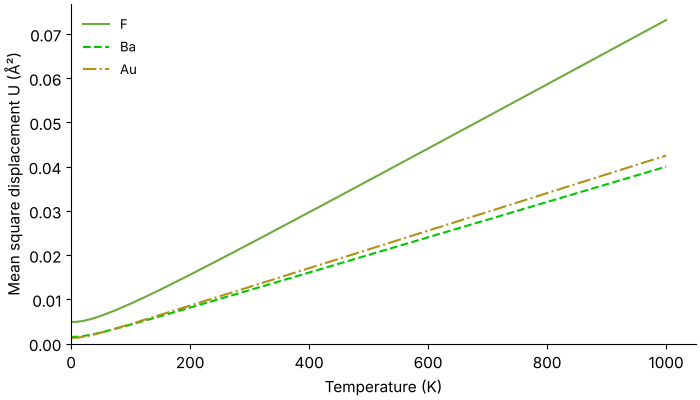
The harmonic mean square displacement along one direction in S7, averaged over directions and over each element's atoms. What remains at 0 K is zero-point motion.

#### The strongest X-ray line, worked through

For 2 0 0, d = 3.6565 Å, so 2θ = 24.32° and sin θ/λ = 0.1367 per Å. Each element's sum is over its atoms in the calculated cell of 40, and holds their phases and thermal factors.

| Element | f (electrons) | Sum, real part | Imaginary part |
| --- | --- | --- | --- |
| F | 7.77 | −4.980 | 0.000 |
| Ba | 48.70 | 7.521 | 0.000 |
| Au | 72.45 | 3.921 | 0.000 |

Adding f times each sum gives |F| = 611.6 electrons. The line's strength is |F|² times the number of equivalent reflections, 2, times the Lorentz and polarisation factor (1 + cos²2θ)/(sin²θ·cos θ) = 42.2. Neutrons have the same form without the factor 1 + cos²2θ.

#### Lines

From 2θ = 3.1° to 70°, 248 distinct reflections reach 1% of the strongest for X-rays or for neutrons. These are the 150 strongest. Reflections that overlap are listed apart.

| h k l | d (Å) | 2θ (°) | Equivalents | X-ray F (electrons) | X-ray strength (strongest = 100) | Neutron F (fm) | Neutron strength (strongest = 100) |
| --- | --- | --- | --- | --- | --- | --- | --- |
| 0 0 1 | 9.8315 | 8.99 | 2 | 93.1 | 17.7 | 17.7 | 21.6 |
| 0 0 2 | 4.9158 | 18.03 | 2 | 147.5 | 10.8 | 27.7 | 13.3 |
| 0 2 −1 | 3.8785 | 22.91 | 2 | 113.9 | 3.9 | 30.8 | 10.3 |
| 2 0 −1 | 3.8318 | 23.19 | 2 | 194.9 | 11.2 | 34.3 | 12.5 |
| 2 −2 0 | 3.7888 | 23.46 | 2 | 69.2 | 1.4 | 29.7 | 9.1 |
| 0 2 0 | 3.6794 | 24.17 | 2 | 133.3 | 4.8 | 23.5 | 5.4 |
| 2 0 0 | 3.6565 | 24.32 | 2 | 611.6 | 100.0 | 39.9 | 15.4 |
| 2 −2 1 | 3.5510 | 25.06 | 2 | 179.5 | 8.1 | 23.2 | 4.9 |
| 0 2 −2 | 3.5405 | 25.13 | 2 | 625.5 | 97.6 | 44.3 | 17.8 |
| −2 2 1 | 3.5200 | 25.28 | 2 | 628.6 | 97.4 | 48.2 | 20.9 |
| 2 0 −2 | 3.4898 | 25.50 | 2 | 79.9 | 1.5 | 34.9 | 10.8 |
| 0 0 3 | 3.2772 | 27.19 | 2 | 623.0 | 82.0 | 51.8 | 21.0 |
| 0 2 1 | 3.1319 | 28.48 | 2 | 548.0 | 57.5 | 0.4 | 0.0 |
| 2 0 1 | 3.1285 | 28.51 | 2 | 45.0 | 0.4 | 29.7 | 6.3 |
| 2 −2 2 | 3.0201 | 29.55 | 2 | 533.5 | 50.4 | 0.3 | 0.0 |
| −2 2 2 | 2.9821 | 29.94 | 2 | 166.9 | 4.8 | 46.4 | 14.0 |
| −1 2 2 | 2.9763 | 30.00 | 2 | 31.7 | 0.2 | 41.3 | 11.1 |
| 0 2 −3 | 2.9647 | 30.12 | 2 | 115.6 | 2.3 | 38.5 | 9.5 |
| 1 2 −1 | 2.9341 | 30.44 | 2 | 103.0 | 1.8 | 55.0 | 19.1 |
| 2 0 −3 | 2.9260 | 30.53 | 2 | 560.6 | 51.9 | 15.8 | 1.6 |
| 1 2 −2 | 2.8755 | 31.08 | 2 | 32.2 | 0.2 | 21.9 | 2.9 |
| 3 −2 0 | 2.8438 | 31.43 | 2 | 46.9 | 0.3 | 41.8 | 10.4 |
| −3 2 1 | 2.8151 | 31.76 | 2 | 57.3 | 0.5 | 46.6 | 12.7 |
| 3 −2 1 | 2.6555 | 33.73 | 2 | 97.2 | 1.3 | 66.8 | 23.2 |
| 2 −3 2 | 2.6285 | 34.08 | 2 | 50.0 | 0.3 | 32.6 | 5.4 |
| 1 2 −3 | 2.6134 | 34.29 | 2 | 5.0 | 0.0 | 26.8 | 3.6 |
| 2 1 −3 | 2.5979 | 34.50 | 2 | 78.0 | 0.8 | 47.4 | 11.2 |
| 0 2 2 | 2.5758 | 34.80 | 2 | 28.1 | 0.1 | 56.3 | 15.6 |
| 0 3 −2 | 2.5451 | 35.23 | 2 | 8.3 | 0.0 | 28.9 | 4.0 |
| 2 −2 3 | 2.4948 | 35.97 | 2 | 71.0 | 0.6 | 66.0 | 20.2 |
| 1 −3 3 | 2.4656 | 36.41 | 2 | 43.7 | 0.2 | 32.1 | 4.7 |
| −2 2 3 | 2.4627 | 36.45 | 2 | 15.1 | 0.0 | 63.6 | 18.3 |
| 0 3 0 | 2.4529 | 36.60 | 2 | 37.2 | 0.2 | 33.7 | 5.1 |
| 0 2 −4 | 2.4365 | 36.86 | 2 | 35.8 | 0.1 | 56.9 | 14.3 |
| 1 2 1 | 2.4350 | 36.88 | 2 | 64.1 | 0.4 | 43.0 | 8.2 |
| 2 −1 3 | 2.4157 | 37.19 | 2 | 53.9 | 0.3 | 35.6 | 5.5 |
| 2 0 −4 | 2.4099 | 37.28 | 2 | 6.6 | 0.0 | 83.1 | 29.9 |
| −1 2 3 | 2.3985 | 37.47 | 2 | 60.1 | 0.4 | 28.0 | 3.4 |
| 1 −2 4 | 2.3458 | 38.34 | 2 | 71.3 | 0.5 | 61.5 | 15.6 |
| −1 1 4 | 2.3290 | 38.63 | 2 | 74.2 | 0.5 | 30.5 | 3.8 |
| 3 0 −3 | 2.3265 | 38.67 | 2 | 37.8 | 0.1 | 26.8 | 2.9 |
| −2 1 4 | 2.3148 | 38.87 | 2 | 43.0 | 0.2 | 38.8 | 6.0 |
| 2 2 −2 | 2.2388 | 40.25 | 2 | 668.0 | 40.3 | 162.8 | 100.0 |
| 1 1 3 | 2.2240 | 40.53 | 2 | 67.1 | 0.4 | 34.7 | 4.5 |
| 0 3 1 | 2.2187 | 40.63 | 2 | 61.1 | 0.3 | 34.0 | 4.3 |
| 2 2 −1 | 2.2182 | 40.64 | 2 | 34.2 | 0.1 | 41.7 | 6.4 |
| 2 −4 1 | 2.2131 | 40.74 | 2 | 637.9 | 35.7 | 131.9 | 64.3 |
| −4 2 1 | 2.1871 | 41.24 | 2 | 650.7 | 36.2 | 163.5 | 96.7 |
| 4 −2 0 | 2.1564 | 41.86 | 2 | 70.1 | 0.4 | 48.1 | 8.1 |
| 2 2 −3 | 2.1493 | 42.00 | 2 | 173.1 | 2.5 | 40.2 | 5.6 |
| 2 −4 2 | 2.1478 | 42.03 | 2 | 22.3 | 0.0 | 46.1 | 7.4 |
| 2 0 3 | 2.1368 | 42.26 | 2 | 629.9 | 32.1 | 152.5 | 80.5 |
| 0 2 3 | 2.1311 | 42.38 | 2 | 165.4 | 2.2 | 37.3 | 4.8 |
| 1 −4 2 | 2.1193 | 42.63 | 2 | 72.7 | 0.4 | 40.2 | 5.5 |
| −4 2 2 | 2.1140 | 42.74 | 2 | 220.2 | 3.8 | 47.5 | 7.6 |
| 3 −4 0 | 2.1000 | 43.04 | 2 | 57.0 | 0.3 | 38.0 | 4.8 |
| 3 0 −4 | 2.0778 | 43.52 | 2 | 55.7 | 0.2 | 32.2 | 3.4 |
| 2 −2 4 | 2.0744 | 43.60 | 2 | 216.4 | 3.5 | 46.7 | 7.2 |
| −2 2 4 | 2.0498 | 44.15 | 2 | 584.2 | 25.0 | 95.1 | 29.0 |
| 4 −2 1 | 2.0340 | 44.51 | 2 | 221.8 | 3.5 | 20.9 | 1.4 |
| 0 2 −5 | 2.0251 | 44.71 | 2 | 585.6 | 24.4 | 104.9 | 34.5 |
| −3 4 1 | 2.0120 | 45.02 | 2 | 36.0 | 0.1 | 52.5 | 8.5 |
| 1 −4 3 | 2.0104 | 45.06 | 2 | 27.6 | 0.1 | 56.0 | 9.7 |
| −1 2 4 | 1.9785 | 45.83 | 2 | 46.0 | 0.1 | 47.8 | 6.9 |
| 0 0 5 | 1.9663 | 46.13 | 2 | 176.2 | 2.1 | 47.7 | 6.8 |
| 1 −2 5 | 1.9403 | 46.78 | 2 | 40.3 | 0.1 | 38.4 | 4.3 |
| 0 4 −1 | 1.9233 | 47.22 | 2 | 514.1 | 16.7 | 50.7 | 7.3 |
| 2 2 1 | 1.9147 | 47.45 | 2 | 502.5 | 15.7 | 59.2 | 9.9 |
| 4 −4 0 | 1.8944 | 47.98 | 2 | 198.4 | 2.4 | 35.6 | 3.5 |
| 0 4 −3 | 1.8826 | 48.31 | 2 | 130.1 | 1.0 | 64.1 | 11.3 |
| 4 −4 1 | 1.8647 | 48.80 | 2 | 475.2 | 13.2 | 37.7 | 3.8 |
| −3 4 2 | 1.8635 | 48.83 | 2 | 41.7 | 0.1 | 50.1 | 6.8 |
| 4 −2 2 | 1.8599 | 48.93 | 2 | 474.3 | 13.1 | 54.7 | 8.0 |
| 4 0 −3 | 1.8567 | 49.02 | 2 | 480.2 | 13.3 | 40.6 | 4.4 |
| −4 4 1 | 1.8557 | 49.05 | 2 | 56.6 | 0.2 | 58.3 | 9.1 |
| −2 4 2 | 1.8553 | 49.06 | 2 | 511.8 | 15.1 | 51.9 | 7.2 |
| 1 −4 4 | 1.8478 | 49.27 | 2 | 42.3 | 0.1 | 37.2 | 3.7 |
| 4 0 0 | 1.8282 | 49.84 | 2 | 383.4 | 8.2 | 36.1 | 3.4 |
| 2 −4 4 | 1.8136 | 50.27 | 2 | 486.8 | 13.0 | 45.6 | 5.3 |
| 2 0 4 | 1.8005 | 50.66 | 2 | 50.4 | 0.1 | 54.9 | 7.6 |
| 0 2 4 | 1.7951 | 50.82 | 2 | 502.4 | 13.5 | 61.3 | 9.5 |
| 2 2 −5 | 1.7890 | 51.01 | 2 | 512.4 | 13.9 | 64.6 | 10.5 |
| −4 2 4 | 1.7810 | 51.25 | 2 | 503.6 | 13.3 | 60.6 | 9.1 |
| 0 4 −4 | 1.7702 | 51.59 | 2 | 496.5 | 12.7 | 51.7 | 6.6 |
| −4 4 2 | 1.7600 | 51.91 | 2 | 499.1 | 12.6 | 61.6 | 9.2 |
| 2 −2 5 | 1.7547 | 52.08 | 2 | 470.3 | 11.2 | 48.3 | 5.6 |
| 4 0 −4 | 1.7449 | 52.39 | 2 | 209.9 | 2.2 | 56.8 | 7.7 |
| −2 2 5 | 1.7360 | 52.68 | 2 | 107.8 | 0.6 | 41.7 | 4.1 |
| 0 3 3 | 1.7172 | 53.30 | 2 | 45.7 | 0.1 | 35.0 | 2.9 |
| 0 2 −6 | 1.7152 | 53.37 | 2 | 74.3 | 0.3 | 36.7 | 3.1 |
| 0 4 1 | 1.7118 | 53.49 | 2 | 69.1 | 0.2 | 46.3 | 5.0 |
| 4 0 1 | 1.7060 | 53.68 | 2 | 53.9 | 0.1 | 36.4 | 3.0 |
| 2 0 −6 | 1.7024 | 53.81 | 2 | 473.9 | 10.5 | 31.8 | 2.3 |
| −5 2 3 | 1.6611 | 55.25 | 2 | 53.2 | 0.1 | 48.5 | 5.2 |
| 4 −4 3 | 1.6495 | 55.68 | 2 | 152.6 | 1.0 | 36.7 | 2.9 |
| 0 0 6 | 1.6386 | 56.08 | 2 | 489.4 | 10.2 | 73.7 | 11.7 |
| 4 0 −5 | 1.6065 | 57.31 | 2 | 31.6 | 0.0 | 50.0 | 5.2 |
| 1 4 0 | 1.5948 | 57.76 | 2 | 4.3 | 0.0 | 42.1 | 3.6 |
| 3 2 −5 | 1.5755 | 58.54 | 2 | 22.0 | 0.0 | 37.5 | 2.8 |
| 0 4 2 | 1.5660 | 58.93 | 2 | 474.5 | 8.6 | 75.3 | 11.3 |
| 4 0 2 | 1.5642 | 59.00 | 2 | 253.5 | 2.4 | 59.4 | 7.0 |
| −5 2 4 | 1.5618 | 59.10 | 2 | 37.0 | 0.1 | 37.9 | 2.9 |
| 2 0 5 | 1.5456 | 59.79 | 2 | 232.8 | 2.0 | 70.3 | 9.6 |
| 0 2 5 | 1.5409 | 59.99 | 2 | 57.3 | 0.1 | 42.2 | 3.5 |
| 5 −4 2 | 1.5366 | 60.17 | 2 | 43.5 | 0.1 | 50.6 | 4.9 |
| 2 2 3 | 1.5338 | 60.29 | 2 | 218.1 | 1.7 | 60.2 | 7.0 |
| 2 −2 6 | 1.5112 | 61.29 | 2 | 38.4 | 0.1 | 44.8 | 3.8 |
| 4 −4 4 | 1.5100 | 61.34 | 2 | 447.1 | 7.0 | 88.8 | 14.8 |
| 4 −2 4 | 1.4976 | 61.91 | 2 | 242.8 | 2.0 | 49.9 | 4.6 |
| −2 2 6 | 1.4968 | 61.94 | 2 | 126.0 | 0.5 | 54.0 | 5.4 |
| 0 5 −4 | 1.4910 | 62.21 | 2 | 67.0 | 0.2 | 40.2 | 3.0 |
| −2 4 4 | 1.4882 | 62.35 | 2 | 121.0 | 0.5 | 55.9 | 5.7 |
| 0 4 −6 | 1.4824 | 62.62 | 2 | 125.8 | 0.5 | 44.3 | 3.6 |
| 0 2 −7 | 1.4798 | 62.74 | 2 | 170.1 | 1.0 | 65.3 | 7.7 |
| 2 0 −7 | 1.4704 | 63.18 | 2 | 112.5 | 0.4 | 56.9 | 5.8 |
| 2 4 −2 | 1.4670 | 63.35 | 2 | 179.9 | 1.0 | 57.4 | 5.9 |
| 4 0 −6 | 1.4630 | 63.54 | 2 | 448.1 | 6.5 | 59.9 | 6.4 |
| 5 0 0 | 1.4626 | 63.56 | 2 | 70.2 | 0.2 | 41.4 | 3.0 |
| 4 2 −2 | 1.4605 | 63.66 | 2 | 407.4 | 5.3 | 47.7 | 4.0 |
| 2 −4 6 | 1.4524 | 64.06 | 2 | 185.1 | 1.1 | 50.3 | 4.4 |
| 2 −6 1 | 1.4483 | 64.26 | 2 | 107.9 | 0.4 | 78.9 | 10.9 |
| −5 2 5 | 1.4460 | 64.38 | 2 | 23.3 | 0.0 | 49.2 | 4.2 |
| 5 −4 3 | 1.4398 | 64.69 | 2 | 32.1 | 0.0 | 61.6 | 6.6 |
| 2 4 −4 | 1.4377 | 64.79 | 2 | 431.6 | 5.8 | 54.6 | 5.2 |
| 2 4 −1 | 1.4343 | 64.97 | 2 | 391.5 | 4.7 | 18.2 | 0.6 |
| −6 2 1 | 1.4330 | 65.03 | 2 | 378.5 | 4.4 | 38.2 | 2.5 |
| 2 −6 3 | 1.4327 | 65.05 | 2 | 435.2 | 5.8 | 54.3 | 5.1 |
| 3 2 2 | 1.4306 | 65.16 | 2 | 62.3 | 0.1 | 52.6 | 4.7 |
| 4 2 −4 | 1.4295 | 65.21 | 2 | 43.6 | 0.1 | 58.5 | 5.9 |
| 4 −6 0 | 1.4286 | 65.26 | 2 | 428.0 | 5.6 | 50.6 | 4.4 |
| 4 −6 2 | 1.4241 | 65.49 | 2 | 198.3 | 1.2 | 73.1 | 9.1 |
| 4 0 3 | 1.4221 | 65.60 | 2 | 383.8 | 4.4 | 50.0 | 4.2 |
| 6 −4 0 | 1.4219 | 65.60 | 2 | 244.4 | 1.8 | 57.8 | 5.7 |
| 2 −6 0 | 1.4106 | 66.20 | 2 | 435.5 | 5.6 | 56.2 | 5.3 |
| −6 2 3 | 1.4099 | 66.23 | 2 | 12.5 | 0.0 | 48.9 | 4.0 |
| −6 4 2 | 1.4076 | 66.36 | 2 | 403.2 | 4.8 | 51.9 | 4.5 |
| 1 3 −7 | 1.4069 | 66.40 | 2 | 15.1 | 0.0 | 44.2 | 3.3 |
| 0 0 7 | 1.4045 | 66.52 | 2 | 20.3 | 0.0 | 59.0 | 5.8 |
| −5 3 5 | 1.3919 | 67.20 | 2 | 48.6 | 0.1 | 44.7 | 3.3 |
| −4 6 1 | 1.3875 | 67.45 | 2 | 143.7 | 0.6 | 42.0 | 2.9 |
| 6 −4 1 | 1.3860 | 67.53 | 2 | 357.1 | 3.6 | 24.2 | 1.0 |
| 4 −6 3 | 1.3793 | 67.90 | 2 | 410.3 | 4.7 | 58.2 | 5.5 |
| 4 2 −5 | 1.3727 | 68.27 | 2 | 409.3 | 4.6 | 51.9 | 4.3 |
| 2 2 4 | 1.3707 | 68.39 | 2 | 381.4 | 4.0 | 36.3 | 2.1 |
| −6 4 3 | 1.3598 | 69.01 | 2 | 215.4 | 1.3 | 63.4 | 6.4 |
| −6 2 4 | 1.3582 | 69.10 | 2 | 392.9 | 4.2 | 48.6 | 3.7 |
| −4 4 5 | 1.3554 | 69.26 | 2 | 434.6 | 5.1 | 64.1 | 6.5 |
| 2 −5 6 | 1.3514 | 69.50 | 2 | 44.7 | 0.1 | 50.4 | 4.0 |
| 2 0 6 | 1.3491 | 69.64 | 2 | 388.3 | 4.0 | 51.1 | 4.1 |
| 0 4 −7 | 1.3434 | 69.98 | 2 | 424.1 | 4.7 | 62.8 | 6.1 |

### Limits

As a test, six supercells were drawn from the harmonic phonons' own distribution of displacements, with zero-point motion. This is the rms force that the harmonic constants miss in them, as a share of the whole, at the first of 100, 300 and 600 K where it passes 40%. A large share need not shift an element's mean frequency much.

| T (K) | All atoms of S7 | F | Ba | Au |
| --- | --- | --- | --- | --- |
| 600 | 42% | 45% | 48% | 31% |

Texture, absorption, anomalous scattering and diffuse scattering are left out. With the force constants interpolated between the supercell's own wave vectors, S7 has imaginary modes down to 0.81i THz, which are left out of any sum that meets them. At q = (0, 0, 1/2) in the conventional cell's reciprocal axes, interpolation gives 0.81i THz, and a supercell that holds that wave vector gives 0.73 THz. So that mode is an artefact of the interpolation. False softness tends to overstate the atoms' thermal motion, and makes other values that hang on the lowest modes less sure. In S7 42% of the rms force at 600 K isn't harmonic, so its values at that temperature and above are rough. No separate long-range electric term is added to the phonons, so the splitting of longitudinal from transverse optical modes is missing at Γ and rough near it.
